# Simulated properties of Ca3Sc2P4O16, polymorph S9

The nominal charges in Ca3Sc2P4O16 are Ca +2, Sc +3, P +5 and O -2. A structure search gave the polymorphs and their orderings their names. “The learned potential” is the interatomic potential of that search. Our DFT code, like VASP, is a plane-wave DFT code. These logs supplement a report on the compound, whose other calculations supply the inputs that aren't derived here.

S9, an ordered state, as relaxed in r²SCAN+rVV10 with no U, in fractional coordinates:
P1; a 6.426, b 6.548, c 15.538, α 87.6, β 85.4, γ 79.0
Ca 0.316 0.769 0.600
Ca 0.016 0.663 0.871
Ca 0.917 0.520 0.675
Ca 0.890 0.359 0.093
Ca 0.518 0.029 0.396
Ca 0.492 0.108 0.183
Sc 0.900 0.159 0.524
Sc 0.412 0.098 0.802
Sc 0.423 0.783 0.992
Sc 0.944 0.692 0.261
P 0.371 0.218 0.582
P 0.531 0.582 0.792
P 0.942 0.030 0.742
P 0.306 0.301 0.994
P 0.890 0.844 0.047
P 0.002 0.169 0.302
P 0.462 0.653 0.208
P 0.827 0.689 0.487
O 0.554 0.650 0.697
O 0.738 0.012 0.797
O 0.387 0.418 0.803
O 0.090 0.125 0.794
O 0.095 0.853 0.990
O 0.234 0.109 0.525
O 0.413 0.106 0.941
O 0.876 0.473 0.530
O 0.757 0.510 0.818
O 0.896 0.166 0.660
O 0.411 0.770 0.848
O 0.052 0.804 0.720
O 0.260 0.436 0.605
O 0.090 0.393 0.961
O 0.416 0.078 0.662
O 0.940 0.829 0.538
O 0.958 0.377 0.253
O 0.260 0.643 0.263
O 0.906 0.017 0.252
O 0.600 0.770 0.260
O 0.573 0.217 0.521
O 0.752 0.745 0.989
O 0.901 0.698 0.392
O 0.259 0.226 0.087
O 0.244 0.106 0.309
O 0.418 0.793 0.125
O 0.880 0.176 0.393
O 0.576 0.436 0.183
O 0.774 0.057 0.076
O 0.585 0.769 0.495
O 0.941 0.693 0.125
O 0.449 0.465 0.991
Ca has 5 to 7 O at 2.21–2.68 Å (uncounted ones from 2.73); Sc has 6 O at 2.00–2.25 Å; P has 4 O at 1.51–1.58 Å.
By those neighbours, the Ca polyhedra share corners and edges with one another and form sheets; the Sc polyhedra share edges with one another and form isolated groups; no two P share an anion. All the bonds between cations and anions together form a three-dimensional network.

A calculation below may use another cell or other axes, or relax the structure again.

## Charges and bonding of Ca3Sc2P4O16 in polymorph S9

It is one ordered structure, in space group P1.

Bader's analysis divides space at the surfaces across which the electron density has no gradient, so that each nucleus has a basin. The basins were found in the density of all electrons, rebuilt from the projector-augmented waves, with the weights of Yu and Trinkle in critic2. The smooth valence density was then added up in them, since a grid can't resolve the cusps at the nuclei.

The cell has 50 atoms, and these vectors in Å, which fix the axes x, y and z and all fractional coordinates: a₁ = (6.4262, 0.0057, -0.0068); a₂ = (1.2392, 6.4299, 0.0016); a₃ = (1.2727, 0.4005, 15.4810). The density is that of r²SCAN+rVV10 in VASP at 600 eV, on a 3×3×1 mesh of k-points, and is tabulated on a grid of 96×96×240 points.

```
       N       E                     dE             d eps       ncg     rms          rms(c)
DAV:   1    -0.538389535826E+03   -0.53839E+03   -0.10199E+01  3656   0.192E+01    0.333E+00
DAV:   2    -0.538354247829E+03    0.35288E-01   -0.10050E+00  4032   0.680E+00    0.271E+00
DAV:   3    -0.538347265915E+03    0.69819E-02   -0.14711E-01  4264   0.200E+00    0.218E+00
DAV:   4    -0.538346674382E+03    0.59153E-03   -0.31587E-02  4048   0.111E+00    0.254E-01
DAV:   5    -0.538345977155E+03    0.69723E-03   -0.96941E-03  4016   0.555E-01    0.157E-01
DAV:   6    -0.538346028589E+03   -0.51434E-04   -0.46341E-03  4024   0.366E-01    0.107E-01
DAV:   7    -0.538345923650E+03    0.10494E-03   -0.52914E-04  3624   0.152E-01    0.538E-02
DAV:   8    -0.538345921394E+03    0.22554E-05   -0.46447E-04  3528   0.112E-01    0.253E-02
DAV:   9    -0.538345909095E+03    0.12300E-04   -0.51467E-05  2216   0.549E-02
   1 F= -.53834591E+03 E0= -.53834591E+03  d E =-.888567E-15
```

This is critic2's table, with the atoms in order of atomic number. Volumes are in bohr³, each of 0.14818 Å³. The last column has the valence electrons in each basin, and the columns cp, ncp and mult, which label the sites, aren't used. Nor are Pop and Lap, the sums of the whole density and its Laplacian, which the cusps spoil.

```
* Integrated atomic properties
# Integrable properties 1 to 4
# Id   cp   ncp   Name  Z   mult     Volume            Pop             Lap          electrons
  1    1    1      O    8   --   1.04563877E+02  9.51775515E+00 -5.99042391E-02  7.53539315E+00
  2    2    2      O    8   --   1.10135194E+02  9.54897918E+00  1.67948056E-01  7.50077284E+00
  3    3    3      O    8   --   1.03280937E+02  9.60424102E+00  4.63383890E-01  7.50730382E+00
  4    4    4      O    8   --   1.09175363E+02  9.48635931E+00 -2.96498112E-02  7.49682591E+00
  5    5    5      O    8   --   1.02777354E+02  9.53424149E+00  2.86281065E-01  7.51057805E+00
  6    6    6      O    8   --   1.03200558E+02  9.50066024E+00  4.08772413E-02  7.52800016E+00
  7    7    7      O    8   --   9.83121479E+01  9.49927325E+00 -1.01292098E-01  7.49486013E+00
  8    8    8      O    8   --   9.80365742E+01  9.50736358E+00  2.64447503E-01  7.50710945E+00
  9    9    9      O    8   --   1.09837565E+02  9.51921408E+00 -7.66844370E-01  7.52300879E+00
  10   10   10     O    8   --   9.88714026E+01  9.56581729E+00 -6.93894012E-02  7.52496028E+00
  11   11   11     O    8   --   9.07118200E+01  9.49992245E+00 -2.16670194E-01  7.52119217E+00
  12   12   12     O    8   --   9.64985855E+01  9.60057641E+00 -2.40060104E-01  7.54794039E+00
  13   13   13     O    8   --   1.10366590E+02  9.59288177E+00 -1.25068235E+00  7.53304516E+00
  14   14   14     O    8   --   1.06324612E+02  9.49513091E+00 -1.17536978E-01  7.52563173E+00
  15   15   15     O    8   --   1.01600384E+02  9.52793678E+00  4.62637841E-01  7.52138064E+00
  16   16   16     O    8   --   1.09680104E+02  9.52844894E+00 -2.57000880E-01  7.52858872E+00
  17   17   17     O    8   --   1.00548030E+02  9.53167564E+00  1.40553868E-01  7.50898905E+00
  18   18   18     O    8   --   1.31175774E+02  9.53104604E+00 -4.93240109E-02  7.49095747E+00
  19   19   19     O    8   --   1.05249879E+02  9.50385482E+00  4.67465596E-02  7.52629349E+00
  20   20   20     O    8   --   1.04746679E+02  9.53635080E+00 -3.71493207E-02  7.53662336E+00
  21   21   21     O    8   --   1.12489923E+02  9.62197409E+00 -2.57316343E-01  7.50986440E+00
  22   22   22     O    8   --   9.76992041E+01  9.48305324E+00 -3.46321452E-01  7.51562581E+00
  23   23   23     O    8   --   1.23430845E+02  9.53230035E+00 -5.92299958E-02  7.51610002E+00
  24   24   24     O    8   --   1.05304408E+02  9.55508265E+00 -2.01000814E-01  7.53485526E+00
  25   25   25     O    8   --   1.25426026E+02  9.52895013E+00 -1.27979158E-01  7.54095396E+00
  26   26   26     O    8   --   9.92812502E+01  9.60876775E+00  7.27346910E-02  7.51017155E+00
  27   27   27     O    8   --   1.16157217E+02  9.51009075E+00  9.30826872E-02  7.51375663E+00
  28   28   28     O    8   --   1.08701543E+02  9.56796968E+00  1.63338019E-01  7.53699269E+00
  29   29   29     O    8   --   1.08905982E+02  9.50167528E+00 -1.90381944E-01  7.53199549E+00
  30   30   30     O    8   --   1.22416946E+02  9.57345349E+00 -2.06343805E-01  7.53015226E+00
  31   31   31     O    8   --   9.65757701E+01  9.50773294E+00  1.63652056E-02  7.52315806E+00
  32   32   32     O    8   --   1.10688665E+02  9.50475135E+00 -1.67498787E-01  7.49498960E+00
  33   33   33     P    15  --   2.03150820E+01  1.10069452E+01  2.52829165E-01  1.25723365E+00
  34   34   34     P    15  --   2.02191627E+01  1.23066665E+01  8.95603201E-01  1.26718240E+00
  35   35   35     P    15  --   1.99475859E+01  1.11887243E+01 -3.22128085E-02  1.25912853E+00
  36   36   36     P    15  --   1.99085330E+01  1.09909584E+01  7.63861181E-02  1.25968324E+00
  37   37   37     P    15  --   1.99200977E+01  1.09740375E+01  9.37340611E-02  1.24791480E+00
  38   38   38     P    15  --   2.08939889E+01  1.09776050E+01  4.89946269E-02  1.25206325E+00
  39   39   39     P    15  --   2.04629174E+01  1.10909805E+01 -4.84322161E-02  1.25386484E+00
  40   40   40     P    15  --   2.05919576E+01  1.11375242E+01  7.58295394E-01  1.24481204E+00
  41   41   41     Ca   20  --   8.00764828E+01  1.87543195E+01  6.60159678E-01  8.35572699E+00
  42   42   42     Ca   20  --   8.18081177E+01  1.78043237E+01 -6.89691580E-02  8.35611129E+00
  43   43   43     Ca   20  --   7.99192004E+01  2.18212596E+01 -9.92672247E-01  8.37137005E+00
  44   44   44     Ca   20  --   8.23367355E+01  1.74892082E+01 -1.07957115E-01  8.34563519E+00
  45   45   45     Ca   20  --   9.72867530E+01  1.83190676E+01 -8.34182389E-02  8.33873849E+00
  46   46   46     Ca   20  --   8.14408804E+01  1.79068793E+01  1.68154689E-01  8.36492548E+00
  47   47   47     Sc   21  --   5.62651017E+01  1.81405229E+01  4.48749342E-01  8.80797036E+00
  48   48   48     Sc   21  --   5.87383371E+01  1.78246186E+01 -1.08088506E-01  8.78868022E+00
  49   49   49     Sc   21  --   5.84054923E+01  1.88213397E+01  6.15046676E-01  8.79998115E+00
  50   50   50     Sc   21  --   5.56501622E+01  1.78768896E+01 -4.30232239E-02  8.80091029E+00
------------------------------------------------------------------------------------------------
  Sum                            4.31635780E+03  5.79559401E+02 -9.57879609E-12  3.36000003E+02
```

critic2 took 11.1 s, reading the grids included, with 16 threads (AMD EPYC).

The basins hold 336.000 of the cell's 336 valence electrons, and fill 639.62 of its 639.62 Å³. An atom's charge is the valence count that the calculation gives it, less the electrons N in its basin. Its radius is that of a sphere of the basin's volume.

| Site | Atoms | Fractional position | Valence | N | Charge (e) | Volume (Å³) | Radius (Å) |
| --- | --- | --- | --- | --- | --- | --- | --- |
| Ca1 | 1 | 0.316 0.769 0.600 | 10 | 8.356 | +1.644 | 11.87 | 1.41 |
| Ca2 | 1 | 0.016 0.663 0.871 | 10 | 8.356 | +1.644 | 12.12 | 1.43 |
| Ca3 | 1 | 0.917 0.520 0.675 | 10 | 8.371 | +1.629 | 11.84 | 1.41 |
| Ca4 | 1 | 0.890 0.359 0.093 | 10 | 8.346 | +1.654 | 12.20 | 1.43 |
| Ca5 | 1 | 0.518 0.029 0.396 | 10 | 8.339 | +1.661 | 14.42 | 1.51 |
| Ca6 | 1 | 0.492 0.108 0.183 | 10 | 8.365 | +1.635 | 12.07 | 1.42 |
| Sc1 | 1 | 0.900 0.159 0.524 | 11 | 8.808 | +2.192 | 8.34 | 1.26 |
| Sc2 | 1 | 0.412 0.098 0.802 | 11 | 8.789 | +2.211 | 8.70 | 1.28 |
| Sc3 | 1 | 0.423 0.783 0.992 | 11 | 8.800 | +2.200 | 8.65 | 1.27 |
| Sc4 | 1 | 0.944 0.692 0.261 | 11 | 8.801 | +2.199 | 8.25 | 1.25 |
| P1 | 1 | 0.371 0.218 0.582 | 5 | 1.257 | +3.743 | 3.01 | 0.90 |
| P2 | 1 | 0.531 0.582 0.792 | 5 | 1.267 | +3.733 | 3.00 | 0.89 |
| P3 | 1 | 0.942 0.030 0.742 | 5 | 1.259 | +3.741 | 2.96 | 0.89 |
| P4 | 1 | 0.306 0.301 0.994 | 5 | 1.260 | +3.740 | 2.95 | 0.89 |
| P5 | 1 | 0.890 0.844 0.047 | 5 | 1.248 | +3.752 | 2.95 | 0.89 |
| P6 | 1 | 0.002 0.169 0.302 | 5 | 1.252 | +3.748 | 3.10 | 0.90 |
| P7 | 1 | 0.462 0.653 0.208 | 5 | 1.254 | +3.746 | 3.03 | 0.90 |
| P8 | 1 | 0.827 0.689 0.487 | 5 | 1.245 | +3.755 | 3.05 | 0.90 |
| O1 | 1 | 0.554 0.650 0.697 | 6 | 7.535 | -1.535 | 15.49 | 1.55 |
| O2 | 1 | 0.738 0.012 0.797 | 6 | 7.501 | -1.501 | 16.32 | 1.57 |
| O3 | 1 | 0.387 0.418 0.803 | 6 | 7.507 | -1.507 | 15.30 | 1.54 |
| O4 | 1 | 0.090 0.125 0.794 | 6 | 7.497 | -1.497 | 16.18 | 1.57 |
| O5 | 1 | 0.095 0.853 0.990 | 6 | 7.511 | -1.511 | 15.23 | 1.54 |
| O6 | 1 | 0.234 0.109 0.525 | 6 | 7.528 | -1.528 | 15.29 | 1.54 |
| O7 | 1 | 0.413 0.106 0.941 | 6 | 7.495 | -1.495 | 14.57 | 1.52 |
| O8 | 1 | 0.876 0.473 0.530 | 6 | 7.507 | -1.507 | 14.53 | 1.51 |
| O9 | 1 | 0.757 0.510 0.818 | 6 | 7.523 | -1.523 | 16.28 | 1.57 |
| O10 | 1 | 0.896 0.166 0.660 | 6 | 7.525 | -1.525 | 14.65 | 1.52 |
| O11 | 1 | 0.411 0.770 0.848 | 6 | 7.521 | -1.521 | 13.44 | 1.48 |
| O12 | 1 | 0.052 0.804 0.720 | 6 | 7.548 | -1.548 | 14.30 | 1.51 |
| O13 | 1 | 0.260 0.436 0.605 | 6 | 7.533 | -1.533 | 16.35 | 1.57 |
| O14 | 1 | 0.090 0.393 0.961 | 6 | 7.526 | -1.526 | 15.76 | 1.56 |
| O15 | 1 | 0.416 0.078 0.662 | 6 | 7.521 | -1.521 | 15.06 | 1.53 |
| O16 | 1 | 0.940 0.829 0.538 | 6 | 7.529 | -1.529 | 16.25 | 1.57 |
| O17 | 1 | 0.958 0.377 0.253 | 6 | 7.509 | -1.509 | 14.90 | 1.53 |
| O18 | 1 | 0.260 0.643 0.263 | 6 | 7.491 | -1.491 | 19.44 | 1.67 |
| O19 | 1 | 0.906 0.017 0.252 | 6 | 7.526 | -1.526 | 15.60 | 1.55 |
| O20 | 1 | 0.600 0.770 0.260 | 6 | 7.537 | -1.537 | 15.52 | 1.55 |
| O21 | 1 | 0.573 0.217 0.521 | 6 | 7.510 | -1.510 | 16.67 | 1.58 |
| O22 | 1 | 0.752 0.745 0.989 | 6 | 7.516 | -1.516 | 14.48 | 1.51 |
| O23 | 1 | 0.901 0.698 0.392 | 6 | 7.516 | -1.516 | 18.29 | 1.63 |
| O24 | 1 | 0.259 0.226 0.087 | 6 | 7.535 | -1.535 | 15.60 | 1.55 |
| O25 | 1 | 0.244 0.106 0.309 | 6 | 7.541 | -1.541 | 18.59 | 1.64 |
| O26 | 1 | 0.418 0.793 0.125 | 6 | 7.510 | -1.510 | 14.71 | 1.52 |
| O27 | 1 | 0.880 0.176 0.393 | 6 | 7.514 | -1.514 | 17.21 | 1.60 |
| O28 | 1 | 0.576 0.436 0.183 | 6 | 7.537 | -1.537 | 16.11 | 1.57 |
| O29 | 1 | 0.774 0.057 0.076 | 6 | 7.532 | -1.532 | 16.14 | 1.57 |
| O30 | 1 | 0.585 0.769 0.495 | 6 | 7.530 | -1.530 | 18.14 | 1.63 |
| O31 | 1 | 0.941 0.693 0.125 | 6 | 7.523 | -1.523 | 14.31 | 1.51 |
| O32 | 1 | 0.449 0.465 0.991 | 6 | 7.495 | -1.495 | 16.40 | 1.58 |

For an error bar the charges were found again in r²SCAN with lighter settings: 500 eV, a 2×2×1 mesh, a grid of 80×80×192 points and no rVV10.

```
* Integrated atomic properties
# Integrable properties 1 to 4
# Id   cp   ncp   Name  Z   mult     Volume            Pop             Lap          electrons
  1    1    1      O    8   --   1.04271473E+02  9.60351854E+00 -2.80280302E-01  7.52901516E+00
  2    2    2      O    8   --   1.10217857E+02  9.99135741E+00 -8.88062085E-01  7.49675155E+00
  3    3    3      O    8   --   1.03326914E+02  9.48429882E+00  1.74648013E+00  7.50379268E+00
  4    4    4      O    8   --   1.09149475E+02  9.48412548E+00 -1.93607942E+00  7.49299840E+00
  5    5    5      O    8   --   1.02565244E+02  9.50038318E+00  5.52601221E-02  7.50664034E+00
  6    6    6      O    8   --   1.03077299E+02  9.49762434E+00  2.68242002E-01  7.52505808E+00
  7    7    7      O    8   --   9.79797117E+01  9.43501739E+00 -1.36973338E+00  7.49106116E+00
  8    8    8      O    8   --   9.80597679E+01  9.58075401E+00  2.63475593E-01  7.50363760E+00
  9    9    9      O    8   --   1.09714594E+02  9.50415166E+00  9.55197365E-02  7.51777879E+00
  10   10   10     O    8   --   9.86337536E+01  9.47837699E+00  6.91448960E-02  7.52013870E+00
  11   11   11     O    8   --   9.05643599E+01  9.51565741E+00  1.50288670E+00  7.51754037E+00
  12   12   12     O    8   --   9.63327263E+01  9.56227142E+00 -2.09048400E-03  7.54302873E+00
  13   13   13     O    8   --   1.10544317E+02  9.60216388E+00 -5.32074702E-02  7.52839224E+00
  14   14   14     O    8   --   1.06155517E+02  9.44991642E+00 -2.12228877E-01  7.52084182E+00
  15   15   15     O    8   --   1.01267647E+02  9.51781355E+00 -2.05901414E+00  7.51502949E+00
  16   16   16     O    8   --   1.09445655E+02  9.47305264E+00 -2.57137715E-01  7.52547032E+00
  17   17   17     O    8   --   1.00510998E+02  9.45208279E+00  2.73904590E-01  7.50471804E+00
  18   18   18     O    8   --   1.31380931E+02  9.41053088E+00  2.56171751E-01  7.48599228E+00
  19   19   19     O    8   --   1.05156640E+02  9.43966281E+00 -2.47536834E-01  7.52285021E+00
  20   20   20     O    8   --   1.04597500E+02  9.56781915E+00  5.30273336E-02  7.53346291E+00
  21   21   21     O    8   --   1.12436467E+02  9.54995039E+00 -1.81608899E-01  7.50583597E+00
  22   22   22     O    8   --   9.76342509E+01  9.53000260E+00 -1.13330819E-01  7.51225474E+00
  23   23   23     O    8   --   1.22887437E+02  9.58909280E+00 -3.15153232E-01  7.50922171E+00
  24   24   24     O    8   --   1.05036240E+02  9.56042495E+00 -7.12476269E-01  7.52859679E+00
  25   25   25     O    8   --   1.25409405E+02  9.43921648E+00  5.11837298E-01  7.53591614E+00
  26   26   26     O    8   --   9.89711933E+01  9.45251575E+00  4.66716710E-01  7.50466512E+00
  27   27   27     O    8   --   1.15774745E+02  9.45365086E+00  3.21588084E-01  7.50765633E+00
  28   28   28     O    8   --   1.08753055E+02  9.81321257E+00  1.21737410E-01  7.53238757E+00
  29   29   29     O    8   --   1.09160599E+02  9.47775268E+00 -1.13003737E+00  7.52706573E+00
  30   30   30     O    8   --   1.22098104E+02  9.52554285E+00 -1.63884634E-01  7.52575402E+00
  31   31   31     O    8   --   9.63125137E+01  9.49196114E+00  5.54792857E-02  7.51769375E+00
  32   32   32     O    8   --   1.10878109E+02  9.59168385E+00 -3.92311474E-01  7.49194762E+00
  33   33   33     P    15  --   2.06018932E+01  1.07006607E+01 -9.66611542E-02  1.27620167E+00
  34   34   34     P    15  --   2.05234355E+01  1.07836041E+01  3.75326291E-01  1.28672340E+00
  35   35   35     P    15  --   2.02323638E+01  1.05664757E+01  2.69000053E-01  1.27822607E+00
  36   36   36     P    15  --   2.02145452E+01  1.11704199E+01  4.14670774E-01  1.27902351E+00
  37   37   37     P    15  --   2.01960011E+01  1.10334002E+01 -3.83440482E-02  1.26683067E+00
  38   38   38     P    15  --   2.12217399E+01  1.10820977E+01 -6.36250089E-01  1.27191516E+00
  39   39   39     P    15  --   2.07910917E+01  1.23490892E+01 -5.29369168E-01  1.27301259E+00
  40   40   40     P    15  --   2.08510044E+01  1.10350681E+01  3.49429722E-01  1.26310154E+00
  41   41   41     Ca   20  --   8.04614658E+01  1.75587578E+01  1.46682807E-01  8.35627753E+00
  42   42   42     Ca   20  --   8.18729194E+01  1.86364073E+01 -1.11037474E-01  8.35585825E+00
  43   43   43     Ca   20  --   8.00612995E+01  1.72031647E+01  1.11011797E-01  8.37122472E+00
  44   44   44     Ca   20  --   8.25631771E+01  1.98291703E+01  1.23060722E+00  8.34563762E+00
  45   45   45     Ca   20  --   9.73845393E+01  1.75316041E+01 -3.03410114E-01  8.33831374E+00
  46   46   46     Ca   20  --   8.17055008E+01  1.79044566E+01 -1.37947047E-01  8.36535547E+00
  47   47   47     Sc   21  --   5.63282038E+01  1.79927306E+01  1.62310175E-01  8.80518062E+00
  48   48   48     Sc   21  --   5.88157436E+01  2.52049556E+01  2.44233809E+00  8.78680341E+00
  49   49   49     Sc   21  --   5.84888553E+01  1.78036739E+01  4.66381121E-01  8.79809281E+00
  50   50   50     Sc   21  --   5.57395203E+01  1.79832686E+01  1.37962809E-01  8.79902517E+00
------------------------------------------------------------------------------------------------
  Sum                            4.31635780E+03  5.81394591E+02 -6.07369710E-12  3.35999998E+02
```

critic2 took 4.8 s, reading the grids included, with 16 threads (AMD EPYC).

Then they were found with those settings in the hybrid HSE06.

```
       N       E                     dE             d eps       ncg     rms          rms(c)
DAV:   1    -0.515499969314E+03   -0.51550E+03   -0.44830E+00  2632   0.130E+01    0.241E+00
DAV:   2    -0.515545142851E+03   -0.45174E-01   -0.40073E-01  3156   0.388E+00    0.261E+00
DAV:   3    -0.515532565608E+03    0.12577E-01   -0.52864E-02  2872   0.976E-01    0.207E+00
DAV:   4    -0.515527014786E+03    0.55508E-02   -0.96592E-03  2144   0.499E-01    0.156E+00
DAV:   5    -0.515524831290E+03    0.21835E-02   -0.29181E-03  1376   0.341E-01    0.117E+00
DAV:   6    -0.515523935637E+03    0.89565E-03   -0.24211E-03  1336   0.361E-01    0.867E-01
DAV:   7    -0.515523615625E+03    0.32001E-03   -0.15659E-03  1196   0.329E-01    0.645E-01
DAV:   8    -0.515523559484E+03    0.56140E-04   -0.16347E-03  1132   0.339E-01    0.478E-01
DAV:   9    -0.515523573872E+03   -0.14388E-04   -0.10459E-03  1064   0.298E-01    0.354E-01
DAV:  10    -0.515523619357E+03   -0.45485E-04   -0.86890E-04  1048   0.289E-01    0.263E-01
DAV:  11    -0.515523671721E+03   -0.52364E-04   -0.70414E-04  1040   0.251E-01    0.194E-01
DAV:  12    -0.515523719411E+03   -0.47689E-04   -0.55278E-04  1032   0.234E-01    0.144E-01
DAV:  13    -0.515523758336E+03   -0.38925E-04   -0.42663E-04  1016   0.199E-01    0.107E-01
DAV:  14    -0.515523788512E+03   -0.30176E-04   -0.32567E-04   992   0.181E-01
   1 F= -.51552379E+03 E0= -.51552379E+03  d E =-.435391E-11
```

```
* Integrated atomic properties
# Integrable properties 1 to 4
# Id   cp   ncp   Name  Z   mult     Volume            Pop             Lap          electrons
  1    1    1      O    8   --   1.04386785E+02  9.60710782E+00 -2.76661210E-01  7.53254267E+00
  2    2    2      O    8   --   1.10412550E+02  9.99878510E+00 -7.86079664E-01  7.50399444E+00
  3    3    3      O    8   --   1.03440018E+02  9.49234851E+00  2.16750652E+00  7.51124904E+00
  4    4    4      O    8   --   1.09276555E+02  9.49273633E+00 -1.77939718E+00  7.50109149E+00
  5    5    5      O    8   --   1.02643165E+02  9.50731446E+00  6.55988484E-02  7.51309009E+00
  6    6    6      O    8   --   1.03106246E+02  9.50438714E+00  2.56653230E-01  7.53189240E+00
  7    7    7      O    8   --   9.80602021E+01  9.44487077E+00 -1.30422038E+00  7.50025158E+00
  8    8    8      O    8   --   9.80419014E+01  9.58730335E+00  2.68030369E-01  7.51039715E+00
  9    9    9      O    8   --   1.09761559E+02  9.50765391E+00  1.01065616E-01  7.52096732E+00
  10   10   10     O    8   --   9.87662716E+01  9.48493591E+00  7.59908298E-02  7.52647843E+00
  11   11   11     O    8   --   9.06379240E+01  9.52388904E+00  1.50964720E+00  7.52512801E+00
  12   12   12     O    8   --   9.63630323E+01  9.56507567E+00 -7.85439351E-03  7.54570363E+00
  13   13   13     O    8   --   1.10479419E+02  9.60401877E+00 -5.26580091E-02  7.53057206E+00
  14   14   14     O    8   --   1.06248921E+02  9.45407163E+00 -2.12078999E-01  7.52463673E+00
  15   15   15     O    8   --   1.01385724E+02  9.52349405E+00 -1.93905155E+00  7.52058466E+00
  16   16   16     O    8   --   1.09519048E+02  9.47946848E+00 -2.50508318E-01  7.53200849E+00
  17   17   17     O    8   --   1.00471084E+02  9.45818059E+00  2.69059553E-01  7.51087398E+00
  18   18   18     O    8   --   1.31945995E+02  9.41823169E+00  2.63120854E-01  7.49398190E+00
  19   19   19     O    8   --   1.05232686E+02  9.44587270E+00 -2.32466250E-01  7.52903633E+00
  20   20   20     O    8   --   1.04580587E+02  9.57328702E+00  6.47400603E-02  7.53900943E+00
  21   21   21     O    8   --   1.12626597E+02  9.55655694E+00 -1.63190296E-01  7.51271845E+00
  22   22   22     O    8   --   9.76616865E+01  9.53740532E+00 -8.59148740E-02  7.51912051E+00
  23   23   23     O    8   --   1.23122350E+02  9.59566950E+00 -3.06170563E-01  7.51626100E+00
  24   24   24     O    8   --   1.05166119E+02  9.56463089E+00 -7.01187026E-01  7.53256840E+00
  25   25   25     O    8   --   1.25377955E+02  9.44214688E+00  5.22318266E-01  7.53933541E+00
  26   26   26     O    8   --   9.91241426E+01  9.46123091E+00  4.91816484E-01  7.51289640E+00
  27   27   27     O    8   --   1.15884814E+02  9.46142566E+00  3.27651248E-01  7.51563239E+00
  28   28   28     O    8   --   1.08693615E+02  9.81546075E+00  1.50050274E-01  7.53483623E+00
  29   29   29     O    8   --   1.09183978E+02  9.47991149E+00 -1.09543504E+00  7.52898036E+00
  30   30   30     O    8   --   1.22371872E+02  9.52951076E+00 -1.75530544E-01  7.53032585E+00
  31   31   31     O    8   --   9.64152833E+01  9.49757727E+00  1.26096978E-01  7.52298411E+00
  32   32   32     O    8   --   1.11047097E+02  9.60090761E+00 -3.86341248E-01  7.50050362E+00
  33   33   33     P    15  --   2.06433626E+01  1.07124541E+01 -9.39474273E-02  1.28799324E+00
  34   34   34     P    15  --   2.05690223E+01  1.07951890E+01  3.60132724E-01  1.29831378E+00
  35   35   35     P    15  --   2.02891371E+01  1.05783404E+01  2.64201497E-01  1.29009893E+00
  36   36   36     P    15  --   2.02727500E+01  1.11825696E+01  3.97973175E-01  1.29114283E+00
  37   37   37     P    15  --   2.02541231E+01  1.10459447E+01 -4.10557696E-02  1.27931454E+00
  38   38   38     P    15  --   2.12462450E+01  1.10939131E+01 -6.41205987E-01  1.28372688E+00
  39   39   39     P    15  --   2.08334645E+01  1.23611990E+01 -5.35224311E-01  1.28506562E+00
  40   40   40     P    15  --   2.08761576E+01  1.10470839E+01  3.37257465E-01  1.27511785E+00
  41   41   41     Ca   20  --   8.01866006E+01  1.75434831E+01  1.52703917E-01  8.34140909E+00
  42   42   42     Ca   20  --   8.16228758E+01  1.86194708E+01 -1.14360452E-01  8.33906563E+00
  43   43   43     Ca   20  --   7.98238947E+01  1.71862987E+01  1.05571026E-01  8.35472237E+00
  44   44   44     Ca   20  --   8.23301553E+01  1.98139648E+01  1.14665027E+00  8.33040494E+00
  45   45   45     Ca   20  --   9.71634105E+01  1.75144786E+01 -2.94129895E-01  8.32199893E+00
  46   46   46     Ca   20  --   8.14555987E+01  1.78881715E+01 -1.94575908E-01  8.34931226E+00
  47   47   47     Sc   21  --   5.58360368E+01  1.79463432E+01  1.20928910E-01  8.75933867E+00
  48   48   48     Sc   21  --   5.82864751E+01  2.51573776E+01  1.58231498E+00  8.73929073E+00
  49   49   49     Sc   21  --   5.79702553E+01  1.77552259E+01  4.23203780E-01  8.75018759E+00
  50   50   50     Sc   21  --   5.52630501E+01  1.79377305E+01  1.18961218E-01  8.75384187E+00
------------------------------------------------------------------------------------------------
  Sum                            4.31635780E+03  5.81394705E+02 -1.18271920E-11  3.35999998E+02
```

The error bar is the root of the sum of the squares of the two changes in each element's mean. It covers the settings and the choice between these two functionals, and not the choice of how to divide space.

| Element | First run (e) | Lighter settings (e) | HSE06 (e) | ± |
| --- | --- | --- | --- | --- |
| Ca | +1.645 | +1.645 | +1.661 | 0.016 |
| Sc | +2.201 | +2.203 | +2.249 | 0.047 |
| P | +3.745 | +3.726 | +3.714 | 0.023 |
| O | -1.520 | -1.515 | -1.521 | 0.007 |

Hirshfeld's rule divides space otherwise. It shares the density at each point among the atoms in proportion to their free, neutral densities, and usually gives smaller charges. Here it was applied to the smooth valence density of the first run.

```
* Integrated atomic properties
# Integrable properties 1 to 4
# Id   cp   ncp   Name  Z   mult     Volume            Pop             Lap          electrons
  1    1    1      O    8   --   5.80363761E+01  8.27607270E+00 -2.72497504E+00  6.28575937E+00
  2    2    2      O    8   --   6.06548886E+01  8.32141554E+00 -2.74022208E+00  6.26519780E+00
  3    3    3      O    8   --   5.70050158E+01  8.36460855E+00 -2.82480826E+00  6.26037796E+00
  4    4    4      O    8   --   6.08634140E+01  8.26013958E+00 -2.70217815E+00  6.26265295E+00
  5    5    5      O    8   --   5.71521367E+01  8.29636697E+00 -2.81350687E+00  6.26545294E+00
  6    6    6      O    8   --   5.54027253E+01  8.24672273E+00 -2.90528300E+00  6.26833849E+00
  7    7    7      O    8   --   5.63491352E+01  8.27464421E+00 -2.83734180E+00  6.26400761E+00
  8    8    8      O    8   --   5.53055800E+01  8.27800828E+00 -2.78599807E+00  6.26996761E+00
  9    9    9      O    8   --   6.20596275E+01  8.28229319E+00 -2.68300968E+00  6.27805550E+00
  10   10   10     O    8   --   5.51851095E+01  8.31207062E+00 -2.86269384E+00  6.26407369E+00
  11   11   11     O    8   --   5.24361401E+01  8.23451903E+00 -2.95955588E+00  6.25009453E+00
  12   12   12     O    8   --   5.48598329E+01  8.33099186E+00 -2.91447388E+00  6.27181412E+00
  13   13   13     O    8   --   5.87142597E+01  8.34168185E+00 -2.76673996E+00  6.27330834E+00
  14   14   14     O    8   --   5.97898861E+01  8.26595894E+00 -2.70583255E+00  6.28857509E+00
  15   15   15     O    8   --   5.72305027E+01  8.27697562E+00 -2.78972033E+00  6.26275295E+00
  16   16   16     O    8   --   5.72340182E+01  8.26293371E+00 -2.89155249E+00  6.25655315E+00
  17   17   17     O    8   --   5.65881566E+01  8.30081299E+00 -2.78627513E+00  6.27027699E+00
  18   18   18     O    8   --   6.66424355E+01  8.33459871E+00 -2.61006827E+00  6.28578569E+00
  19   19   19     O    8   --   5.67717156E+01  8.24474068E+00 -2.83384699E+00  6.25990233E+00
  20   20   20     O    8   --   5.68324919E+01  8.27881938E+00 -2.88764991E+00  6.27289630E+00
  21   21   21     O    8   --   5.84303855E+01  8.39318649E+00 -2.80356891E+00  6.27376986E+00
  22   22   22     O    8   --   5.51496710E+01  8.23523979E+00 -2.85016621E+00  6.26121674E+00
  23   23   23     O    8   --   6.31964087E+01  8.29737465E+00 -2.70551818E+00  6.27241394E+00
  24   24   24     O    8   --   5.84089030E+01  8.31534237E+00 -2.75140024E+00  6.28728460E+00
  25   25   25     O    8   --   6.22037327E+01  8.29008601E+00 -2.76359956E+00  6.29452236E+00
  26   26   26     O    8   --   5.59334663E+01  8.37869561E+00 -2.82966820E+00  6.27342277E+00
  27   27   27     O    8   --   5.98854954E+01  8.28321511E+00 -2.77989792E+00  6.27969108E+00
  28   28   28     O    8   --   5.83910358E+01  8.32085221E+00 -2.77134242E+00  6.28175026E+00
  29   29   29     O    8   --   5.90651201E+01  8.25021494E+00 -2.76126559E+00  6.27217838E+00
  30   30   30     O    8   --   6.10234354E+01  8.34355110E+00 -2.75557398E+00  6.29265536E+00
  31   31   31     O    8   --   5.47172510E+01  8.25529999E+00 -2.84156313E+00  6.26335515E+00
  32   32   32     O    8   --   6.04018954E+01  8.28139860E+00 -2.73084627E+00  6.26395883E+00
  33   33   33     P    15  --   1.01220808E+02  1.42385079E+01  5.66784466E+00  4.53177574E+00
  34   34   34     P    15  --   9.60635128E+01  1.55412348E+01  5.62265574E+00  4.54421451E+00
  35   35   35     P    15  --   9.82720999E+01  1.44252168E+01  5.68649922E+00  4.53822248E+00
  36   36   36     P    15  --   9.79335353E+01  1.42358384E+01  5.70570971E+00  4.54718248E+00
  37   37   37     P    15  --   9.85754630E+01  1.42062842E+01  5.65876141E+00  4.52356367E+00
  38   38   38     P    15  --   1.07275893E+02  1.42074753E+01  5.70975277E+00  4.52252605E+00
  39   39   39     P    15  --   1.05648799E+02  1.43301526E+01  5.73735594E+00  4.53481591E+00
  40   40   40     P    15  --   1.08061838E+02  1.43827135E+01  5.69624093E+00  4.53338692E+00
  41   41   41     Ca   20  --   1.73675980E+02  2.00098349E+01  4.10967666E+00  9.60113835E+00
  42   42   42     Ca   20  --   1.62795994E+02  1.90547048E+01  4.10592661E+00  9.59493510E+00
  43   43   43     Ca   20  --   1.56014726E+02  2.30669263E+01  3.99175002E+00  9.60530951E+00
  44   44   44     Ca   20  --   1.70955991E+02  1.87379550E+01  4.09729512E+00  9.58332667E+00
  45   45   45     Ca   20  --   2.14742007E+02  1.94590853E+01  3.66565053E+00  9.46984719E+00
  46   46   46     Ca   20  --   1.65074276E+02  1.91521174E+01  4.05082436E+00  9.59996105E+00
  47   47   47     Sc   21  --   1.49776985E+02  1.97419800E+01  4.92647329E+00  1.03997754E+01
  48   48   48     Sc   21  --   1.49370629E+02  1.94240719E+01  4.99155350E+00  1.03783280E+01
  49   49   49     Sc   21  --   1.42053893E+02  2.04134101E+01  4.91716353E+00  1.03822038E+01
  50   50   50     Sc   21  --   1.56925119E+02  1.95030599E+01  5.02900882E+00  1.04174272E+01
------------------------------------------------------------------------------------------------
  Sum                            4.31635780E+03  5.79559401E+02 -1.94982697E-10  3.36000003E+02
```

critic2 took 17.3 s, reading the grids included, with 16 threads (AMD EPYC).

| Element | Valence | Mean N | Hirshfeld charge (e) | Bader charge (e) |
| --- | --- | --- | --- | --- |
| Ca | 10 | 9.576 | +0.424 | +1.645 |
| Sc | 11 | 10.394 | +0.606 | +2.201 |
| P | 5 | 4.534 | +0.466 | +3.745 |
| O | 6 | 6.272 | -0.272 | -1.520 |

The nominal charges are oxidation states that were assumed with the composition, and not calculated, so they need not be this structure's. Against them the mean Bader charges are Ca +1.64 for +2 (82%), Sc +2.20 for +3 (73%), P +3.74 for +5 (75%) and O -1.52 for -2 (76%).

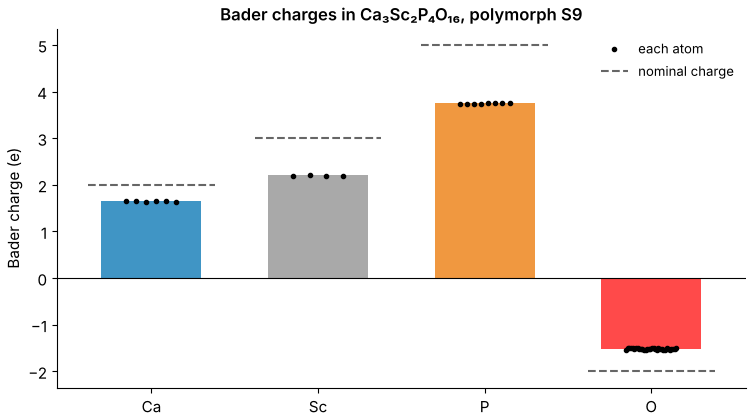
The Bader charge of each atom (dots) and each element's mean (bars), with the assumed nominal charges (dashed).

Neighbours are pairs with no third atom in the sphere that they span, and within 1.2 times either atom's nearest distance, with each distance scaled by the two covalent radii. A contact with under a fifth of the density of the densest one between the same elements is left out, as is one whose line dips twice. Along each pair's straight line the density of all electrons was interpolated, and its least value found. That lies close to the bond critical point of an unbent bond. It is low where closed shells touch, and higher where electrons are shared. Its place divides the distance into two radii.

| Pair | Distance (Å) | In the cell | Least density (e/Å³) | First radius (Å) | Second radius (Å) |
| --- | --- | --- | --- | --- | --- |
| P1–O13 | 1.512 | 1 | 1.587 | 0.62 | 0.89 |
| P7–O18 | 1.513 | 1 | 1.584 | 0.62 | 0.89 |
| P8–O23 | 1.513 | 1 | 1.575 | 0.62 | 0.89 |
| P5–O29 | 1.516 | 1 | 1.579 | 0.62 | 0.89 |
| P7–O28 | 1.522 | 1 | 1.556 | 0.61 | 0.91 |
| P2–O9 | 1.525 | 1 | 1.559 | 0.61 | 0.91 |
| P3–O2 | 1.527 | 1 | 1.539 | 0.61 | 0.92 |
| P4–O14 | 1.527 | 1 | 1.552 | 0.61 | 0.92 |
| P3–O4 | 1.528 | 1 | 1.539 | 0.61 | 0.92 |
| P6–O17 | 1.528 | 1 | 1.531 | 0.61 | 0.92 |
| P8–O8 | 1.528 | 1 | 1.520 | 0.61 | 0.92 |
| P1–O15 | 1.531 | 1 | 1.527 | 0.61 | 0.92 |
| P2–O1 | 1.531 | 1 | 1.535 | 0.61 | 0.92 |
| P4–O24 | 1.534 | 1 | 1.526 | 0.61 | 0.92 |
| P8–O30 | 1.536 | 1 | 1.515 | 0.61 | 0.92 |
| P5–O31 | 1.537 | 1 | 1.502 | 0.61 | 0.92 |
| P1–O21 | 1.538 | 1 | 1.499 | 0.62 | 0.92 |
| P4–O32 | 1.538 | 1 | 1.498 | 0.62 | 0.92 |
| P6–O25 | 1.540 | 1 | 1.495 | 0.62 | 0.92 |
| P5–O5 | 1.541 | 1 | 1.491 | 0.62 | 0.92 |
| P6–O19 | 1.541 | 1 | 1.499 | 0.62 | 0.92 |
| P3–O10 | 1.545 | 1 | 1.469 | 0.62 | 0.93 |
| P2–O3 | 1.546 | 1 | 1.474 | 0.62 | 0.93 |
| P6–O27 | 1.550 | 1 | 1.457 | 0.62 | 0.93 |
| P5–O22 | 1.555 | 1 | 1.453 | 0.62 | 0.93 |
| P8–O16 | 1.556 | 1 | 1.447 | 0.62 | 0.93 |
| P3–O12 | 1.557 | 1 | 1.446 | 0.62 | 0.93 |
| P7–O26 | 1.559 | 1 | 1.428 | 0.62 | 0.94 |
| P4–O7 | 1.565 | 1 | 1.417 | 0.63 | 0.94 |
| P7–O20 | 1.565 | 1 | 1.421 | 0.63 | 0.94 |
| P2–O11 | 1.574 | 1 | 1.391 | 0.63 | 0.94 |
| P1–O6 | 1.577 | 1 | 1.385 | 0.63 | 0.95 |
| Sc4–O18 | 1.997 | 1 | 0.605 | 1.00 | 1.00 |
| Sc4–O23 | 2.038 | 1 | 0.522 | 1.02 | 1.02 |
| Sc1–O8 | 2.042 | 1 | 0.536 | 1.02 | 1.02 |
| Sc1–O27 | 2.045 | 1 | 0.536 | 1.02 | 1.02 |
| Sc4–O17 | 2.051 | 1 | 0.526 | 1.03 | 1.03 |
| Sc2–O4 | 2.056 | 1 | 0.530 | 1.03 | 1.03 |
| Sc2–O2 | 2.057 | 1 | 0.520 | 1.03 | 1.03 |
| Sc3–O32 | 2.059 | 1 | 0.524 | 1.03 | 1.03 |
| Sc1–O21 | 2.061 | 1 | 0.517 | 1.03 | 1.03 |
| Sc2–O3 | 2.068 | 1 | 0.511 | 1.03 | 1.03 |
| Sc3–O26 | 2.074 | 1 | 0.502 | 1.04 | 1.04 |
| Sc3–O5 | 2.075 | 1 | 0.499 | 1.04 | 1.04 |
| Sc3–O22 | 2.078 | 1 | 0.508 | 1.04 | 1.04 |
| Sc4–O19 | 2.094 | 1 | 0.483 | 1.05 | 1.05 |
| Sc1–O6 | 2.114 | 1 | 0.464 | 1.06 | 1.06 |
| Sc4–O31 | 2.116 | 1 | 0.445 | 1.06 | 1.06 |
| Sc1–O10 | 2.118 | 1 | 0.443 | 1.06 | 1.06 |
| Sc1–O16 | 2.128 | 1 | 0.450 | 1.06 | 1.06 |
| Sc2–O7 | 2.158 | 1 | 0.419 | 1.08 | 1.08 |
| Sc4–O20 | 2.169 | 1 | 0.404 | 1.08 | 1.08 |
| Sc2–O15 | 2.181 | 1 | 0.380 | 1.09 | 1.09 |
| Sc3–O7 | 2.221 | 1 | 0.357 | 1.09 | 1.13 |
| Sc2–O11 | 2.239 | 1 | 0.341 | 1.10 | 1.14 |
| Sc3–O11 | 2.248 | 1 | 0.332 | 1.10 | 1.15 |
| Ca6–O24 | 2.205 | 1 | 0.369 | 1.10 | 1.10 |
| Ca2–O14 | 2.216 | 1 | 0.361 | 1.11 | 1.11 |
| Ca5–O30 | 2.242 | 1 | 0.352 | 1.12 | 1.12 |
| Ca1–O1 | 2.246 | 1 | 0.329 | 1.12 | 1.12 |
| Ca5–O25 | 2.275 | 1 | 0.304 | 1.14 | 1.14 |
| Ca1–O13 | 2.278 | 1 | 0.297 | 1.14 | 1.14 |
| Ca4–O29 | 2.280 | 1 | 0.301 | 1.14 | 1.14 |
| Ca1–O30 | 2.283 | 1 | 0.298 | 1.14 | 1.14 |
| Ca6–O28 | 2.309 | 1 | 0.279 | 1.15 | 1.15 |
| Ca2–O9 | 2.314 | 1 | 0.275 | 1.16 | 1.16 |
| Ca3–O8 | 2.326 | 1 | 0.279 | 1.16 | 1.16 |
| Ca3–O1 | 2.331 | 1 | 0.281 | 1.17 | 1.17 |
| Ca6–O29 | 2.331 | 1 | 0.270 | 1.17 | 1.17 |
| Ca4–O28 | 2.337 | 1 | 0.268 | 1.17 | 1.17 |
| Ca4–O31 | 2.345 | 1 | 0.265 | 1.17 | 1.17 |
| Ca3–O13 | 2.348 | 1 | 0.259 | 1.17 | 1.17 |
| Ca3–O12 | 2.349 | 1 | 0.259 | 1.17 | 1.17 |
| Ca4–O14 | 2.358 | 1 | 0.263 | 1.18 | 1.18 |
| Ca4–O24 | 2.363 | 1 | 0.257 | 1.18 | 1.18 |
| Ca3–O10 | 2.367 | 1 | 0.251 | 1.18 | 1.18 |
| Ca3–O9 | 2.387 | 1 | 0.252 | 1.19 | 1.19 |
| Ca1–O12 | 2.401 | 1 | 0.232 | 1.20 | 1.20 |
| Ca2–O22 | 2.407 | 1 | 0.227 | 1.20 | 1.20 |
| Ca2–O5 | 2.410 | 1 | 0.229 | 1.21 | 1.21 |
| Ca6–O26 | 2.422 | 1 | 0.223 | 1.21 | 1.21 |
| Ca5–O21 | 2.425 | 1 | 0.222 | 1.21 | 1.21 |
| Ca6–O25 | 2.435 | 1 | 0.215 | 1.22 | 1.22 |
| Ca1–O6 | 2.460 | 1 | 0.206 | 1.23 | 1.23 |
| Ca6–O20 | 2.479 | 1 | 0.200 | 1.24 | 1.24 |
| Ca1–O15 | 2.490 | 1 | 0.189 | 1.25 | 1.25 |
| Ca2–O12 | 2.497 | 1 | 0.194 | 1.22 | 1.27 |
| Ca4–O17 | 2.563 | 1 | 0.152 | 1.26 | 1.31 |
| Ca5–O6 | 2.588 | 1 | 0.147 | 1.27 | 1.32 |
| Ca1–O16 | 2.627 | 1 | 0.129 | 1.31 | 1.31 |
| Ca5–O27 | 2.682 | 1 | 0.120 | 1.31 | 1.37 |

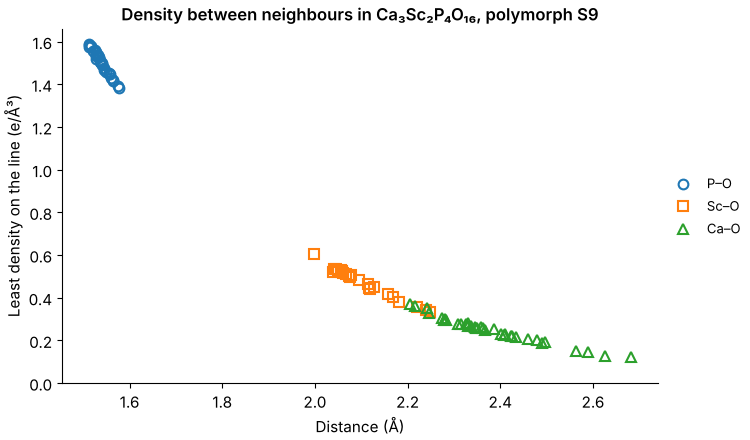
The least electron density on the straight line between each pair of neighbours, against their distance.

This is the density in e/Å³ along the densest contact of each pair of elements, against the share of the way from the first atom to the second.

| Share | P–O, 1.51 Å | Sc–O, 2.00 Å | Ca–O, 2.21 Å |
| --- | --- | --- | --- |
| 0.15 | 44.8 | 11.9 | 8.38 |
| 0.20 | 17.9 | 7.5 | 5.43 |
| 0.25 | 6.91 | 5.4 | 3.81 |
| 0.30 | 3.02 | 3.34 | 2.3 |
| 0.35 | 1.83 | 1.92 | 1.28 |
| 0.40 | 1.59 | 1.1 | 0.714 |
| 0.45 | 1.67 | 0.718 | 0.448 |
| 0.50 | 1.89 | 0.605 | 0.369 |
| 0.55 | 2.22 | 0.673 | 0.419 |
| 0.60 | 2.66 | 0.906 | 0.588 |
| 0.65 | 3.27 | 1.34 | 0.92 |
| 0.70 | 4.05 | 2.05 | 1.51 |
| 0.75 | 5.02 | 3.15 | 2.49 |
| 0.80 | 6.17 | 4.71 | 4.03 |
| 0.85 | 8.92 | 6.65 | 6.12 |

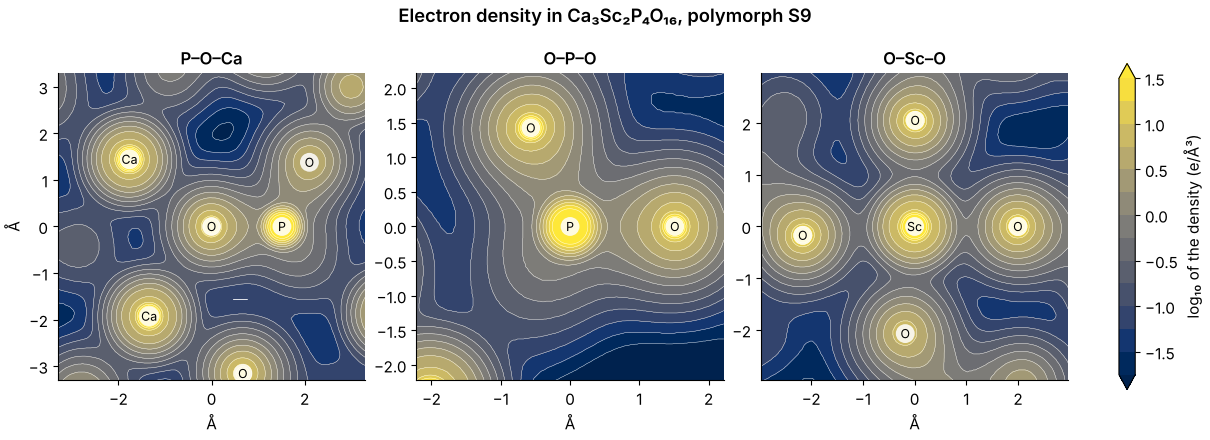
The density of all electrons in planes through P–O–Ca, O–P–O and O–Sc–O, with contours a quarter of a decade apart. Atoms within 0.35 Å of a plane are labelled.

The electron localisation function, ELF, is near 1 where electrons pair, 0.5 in a uniform gas, and near 0 between closed shells. It was found from the smooth valence orbitals on a grid of 40×40×96 points, so it is only qualitative near a nucleus, and means nothing inside the cores. These are its values along the same lines.

| Share | P–O | Sc–O | Ca–O |
| --- | --- | --- | --- |
| 0.25 | 0.31 | 0.86 | 0.86 |
| 0.30 | 0.51 | 0.85 | 0.84 |
| 0.35 | 0.68 | 0.71 | 0.72 |
| 0.40 | 0.78 | 0.41 | 0.42 |
| 0.45 | 0.82 | 0.19 | 0.15 |
| 0.50 | 0.84 | 0.16 | 0.10 |
| 0.55 | 0.85 | 0.32 | 0.24 |
| 0.60 | 0.84 | 0.58 | 0.56 |
| 0.65 | 0.81 | 0.79 | 0.80 |
| 0.70 | 0.76 | 0.86 | 0.86 |
| 0.75 | 0.66 | 0.84 | 0.87 |

| Pair | Mean ELF where the density is least |
| --- | --- |
| P–O | 0.79 |
| Sc–O | 0.12 |
| Ca–O | 0.07 |

Its maxima above 0.6 that lie over 0.45 Å from every nucleus mark bonding pairs, lone pairs, or the closed outer shell of an anion or a cation. One this close to a heavy atom can lie inside its core. In a void with almost no density the function is unreliable. Those over 0.5 Å beyond the nearest atom's covalent radius aren't listed. This is the highest beside each site.

| Nearest site | ELF | Fractional position | Distance (Å) | Next nearest | Its distance (Å) |
| --- | --- | --- | --- | --- | --- |
| Sc3 | 0.88 | 0.425 0.775 0.958 | 0.53 | O11 | 1.72 |
| Sc2 | 0.88 | 0.400 0.025 0.792 | 0.53 | O11 | 1.85 |
| O9 | 0.88 | 0.775 0.475 0.854 | 0.60 | P2 | 1.91 |
| Ca5 | 0.88 | 0.450 0.975 0.406 | 0.62 | O30 | 2.01 |
| Sc4 | 0.88 | 0.975 0.675 0.229 | 0.52 | O31 | 1.66 |
| O1 | 0.88 | 0.475 0.675 0.677 | 0.61 | Ca1 | 1.66 |
| O4 | 0.88 | 0.050 0.175 0.823 | 0.58 | P3 | 1.86 |
| Ca2 | 0.87 | 0.050 0.600 0.844 | 0.60 | O9 | 2.15 |
| Sc1 | 0.87 | 0.975 0.125 0.510 | 0.52 | O6 | 1.68 |
| Ca4 | 0.87 | 0.900 0.300 0.125 | 0.62 | O29 | 2.11 |
| O25 | 0.87 | 0.275 0.025 0.333 | 0.64 | P6 | 1.91 |
| O12 | 0.87 | 0.150 0.800 0.708 | 0.64 | P3 | 1.88 |
| O30 | 0.87 | 0.550 0.775 0.531 | 0.59 | Ca1 | 1.78 |
| O14 | 0.87 | 0.075 0.425 0.927 | 0.57 | Ca2 | 1.75 |
| Ca3 | 0.87 | 0.925 0.600 0.656 | 0.60 | O12 | 2.02 |
| Ca6 | 0.87 | 0.525 0.125 0.146 | 0.61 | O29 | 1.85 |
| O22 | 0.87 | 0.800 0.700 0.958 | 0.61 | Ca2 | 1.85 |
| O32 | 0.87 | 0.525 0.450 0.010 | 0.59 | P4 | 1.89 |
| Ca1 | 0.87 | 0.300 0.750 0.562 | 0.62 | O30 | 2.06 |
| O19 | 0.87 | 0.875 0.050 0.219 | 0.59 | P6 | 1.86 |
| O7 | 0.87 | 0.500 0.100 0.927 | 0.58 | P4 | 1.91 |
| O15 | 0.87 | 0.475 0.000 0.656 | 0.58 | P1 | 1.86 |
| O27 | 0.87 | 0.875 0.250 0.417 | 0.62 | Sc1 | 1.75 |
| O28 | 0.87 | 0.650 0.425 0.156 | 0.60 | Ca4 | 1.75 |
| O21 | 0.87 | 0.650 0.250 0.531 | 0.61 | Sc1 | 1.60 |
| O24 | 0.87 | 0.325 0.225 0.115 | 0.62 | Ca6 | 1.63 |
| O2 | 0.87 | 0.700 0.075 0.823 | 0.59 | Sc2 | 1.88 |
| O6 | 0.87 | 0.275 0.075 0.490 | 0.62 | P1 | 1.95 |
| O11 | 0.87 | 0.425 0.850 0.833 | 0.58 | Sc2 | 1.67 |
| O20 | 0.87 | 0.575 0.775 0.302 | 0.67 | P7 | 1.95 |
| O31 | 0.87 | 0.975 0.600 0.115 | 0.63 | Ca4 | 1.81 |
| O23 | 0.87 | 0.000 0.700 0.385 | 0.64 | P8 | 1.86 |
| O29 | 0.87 | 0.750 0.125 0.052 | 0.58 | P5 | 1.89 |
| O16 | 0.87 | 0.025 0.800 0.552 | 0.60 | P8 | 1.95 |
| O5 | 0.87 | 0.100 0.925 0.969 | 0.57 | P5 | 1.88 |
| O18 | 0.87 | 0.275 0.575 0.292 | 0.61 | P7 | 1.82 |
| O10 | 0.87 | 0.825 0.150 0.635 | 0.64 | Sc1 | 1.77 |
| O13 | 0.87 | 0.250 0.500 0.573 | 0.64 | P1 | 1.87 |
| O26 | 0.87 | 0.350 0.775 0.104 | 0.60 | Sc3 | 1.77 |
| O3 | 0.87 | 0.300 0.450 0.823 | 0.62 | P2 | 1.88 |
| O17 | 0.87 | 0.925 0.375 0.219 | 0.59 | P6 | 1.86 |
| O8 | 0.87 | 0.850 0.400 0.510 | 0.63 | Sc1 | 1.56 |

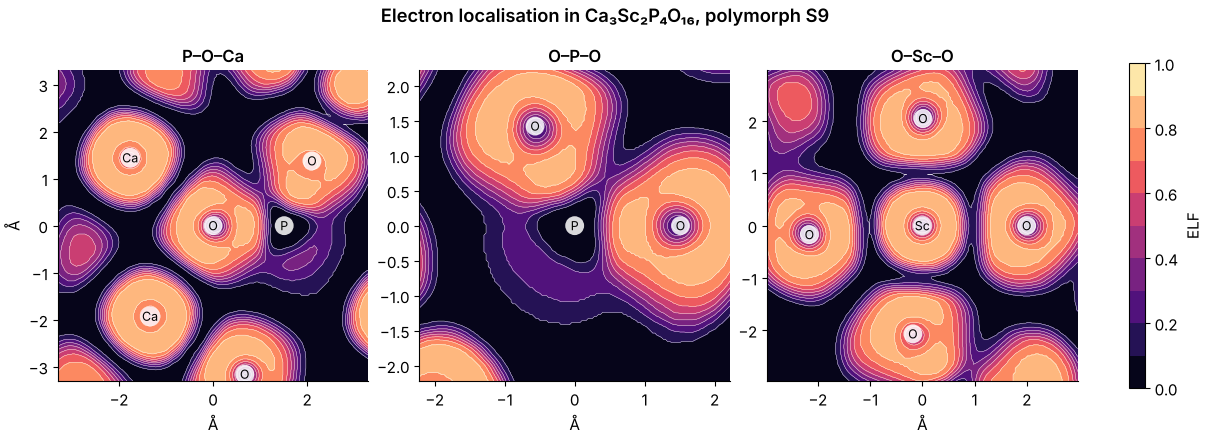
The electron localisation function of the valence electrons in planes through P–O–Ca, O–P–O and O–Sc–O. Atoms within 0.35 Å of a plane are labelled, and values inside their cores mean nothing. Any specks or ragged edges where the density is low are numerical noise.

VASP averages an electron's electrostatic energy in the smooth density over a small sphere round each nucleus. Between atoms of one element, a lower energy tends to bind the core electrons more tightly. It isn't a core level, which also feels exchange and correlation, and the true shape of the atom's own shells inside its sphere. So calculated core levels can split by more or less. These are VASP's values in eV, with the atoms in order of atomic number.

```
 average (electrostatic) potential at core
       1-118.9481       2-119.2557       3-119.4012       4-119.1073       5-119.4658
       6-119.7567       7-119.4132       8-119.6146       9-118.8876      10-119.6385
      11-119.7267      12-119.4252      13-119.2735      14-118.6934      15-119.3257
      16-119.5525      17-119.1092      18-118.9024      19-119.1756      20-119.2574
      21-119.5949      22-119.4619      23-119.2893      24-118.8489      25-119.2109
      26-119.2866      27-119.4512      28-118.9435      29-119.1694      30-119.2799
      31-119.3563      32-119.0591      33-134.8926      34-134.6604      35-134.7794
      36-134.4194      37-134.7736      38-134.6826      39-134.5229      40-134.8181
      41 -97.6067      42 -97.9391      43 -97.8428      44 -97.5798      45 -98.8480
      46 -97.6704      47-103.0113      48-103.1522      49-103.1540      50-102.4784
```

| Site | Energy at the core (eV) | Below the element's mean (eV) | Madelung potential of the Bader charges (V) | Of the nominal charges (V) |
| --- | --- | --- | --- | --- |
| Ca1 | -97.607 | -0.31 | -17.54 | -21.92 |
| Ca2 | -97.939 | +0.02 | -16.91 | -21.28 |
| Ca3 | -97.843 | -0.07 | -16.20 | -20.32 |
| Ca4 | -97.580 | -0.33 | -17.54 | -22.07 |
| Ca5 | -98.848 | +0.93 | -15.93 | -19.79 |
| Ca6 | -97.670 | -0.24 | -17.22 | -21.80 |
| Sc1 | -103.011 | +0.06 | -24.72 | -33.06 |
| Sc2 | -103.152 | +0.20 | -25.02 | -33.35 |
| Sc3 | -103.154 | +0.21 | -24.75 | -33.26 |
| Sc4 | -102.478 | -0.47 | -25.89 | -34.64 |
| P1 | -134.893 | +0.20 | -44.14 | -58.47 |
| P2 | -134.660 | -0.03 | -44.46 | -59.05 |
| P3 | -134.779 | +0.09 | -44.28 | -58.78 |
| P4 | -134.419 | -0.27 | -45.01 | -60.00 |
| P5 | -134.774 | +0.08 | -44.69 | -59.37 |
| P6 | -134.683 | -0.01 | -45.25 | -59.94 |
| P7 | -134.523 | -0.17 | -44.88 | -59.60 |
| P8 | -134.818 | +0.12 | -44.76 | -59.26 |
| O1 | -118.948 | -0.33 | +22.12 | +29.00 |
| O2 | -119.256 | -0.02 | +21.79 | +29.36 |
| O3 | -119.401 | +0.12 | +21.82 | +29.27 |
| O4 | -119.107 | -0.17 | +20.97 | +28.23 |
| O5 | -119.466 | +0.19 | +22.17 | +29.45 |
| O6 | -119.757 | +0.48 | +22.43 | +29.68 |
| O7 | -119.413 | +0.14 | +20.73 | +28.08 |
| O8 | -119.615 | +0.34 | +22.45 | +30.07 |
| O9 | -118.888 | -0.39 | +21.19 | +27.83 |
| O10 | -119.638 | +0.36 | +23.04 | +30.77 |
| O11 | -119.727 | +0.45 | +21.55 | +28.87 |
| O12 | -119.425 | +0.15 | +22.66 | +29.37 |
| O13 | -119.273 | 0.00 | +22.36 | +29.31 |
| O14 | -118.693 | -0.58 | +21.19 | +27.53 |
| O15 | -119.326 | +0.05 | +22.58 | +30.18 |
| O16 | -119.552 | +0.27 | +22.17 | +29.40 |
| O17 | -119.109 | -0.17 | +21.36 | +28.52 |
| O18 | -118.902 | -0.38 | +21.27 | +28.77 |
| O19 | -119.176 | -0.10 | +21.38 | +28.34 |
| O20 | -119.257 | -0.02 | +21.72 | +28.54 |
| O21 | -119.595 | +0.32 | +22.43 | +30.00 |
| O22 | -119.462 | +0.18 | +21.63 | +28.57 |
| O23 | -119.289 | +0.01 | +22.06 | +29.57 |
| O24 | -118.849 | -0.43 | +21.73 | +28.20 |
| O25 | -119.211 | -0.07 | +21.96 | +28.53 |
| O26 | -119.287 | +0.01 | +22.26 | +29.67 |
| O27 | -119.451 | +0.17 | +21.92 | +29.37 |
| O28 | -118.944 | -0.33 | +21.75 | +28.21 |
| O29 | -119.169 | -0.11 | +21.91 | +28.43 |
| O30 | -119.280 | 0.00 | +22.43 | +29.20 |
| O31 | -119.356 | +0.08 | +22.60 | +29.89 |
| O32 | -119.059 | -0.22 | +21.15 | +28.40 |

The Madelung potentials are Ewald sums over point charges at the other nuclei. A higher one binds electrons more tightly, but it leaves out the atom's own charge and the shapes of its neighbours, so it need not follow small shifts. Their energy, E = ½ Σ qV, is -27.91 eV per atom with the Bader charges and -48.87 with the nominal ones.

## Thermal expansion and heat capacity of polymorph S9

The phonons here are calculated in the learned interatomic potential that was used for the structure search.

A harmonic crystal doesn't expand. A real one does because its frequencies change with strain, so that straining it can lower the phonons' free energy at the cost of some elastic energy. Two routes are taken. The first expands to first order about the static structure, which gives every direction. The second finds the least of the free energy over several volumes, which also gives the bulk modulus against temperature, but it keeps the static shape of the cell at each volume. Neither includes the change of frequency that the phonons' own amplitudes bring.

### Polymorph S9

The structure (P1, 50 atoms) was taken from DFT and relaxed again in the learned potential, since phonons need a structure at rest in the forces that are used. Its volume went from 12.792 to 12.819 Å³ per atom, a change of 0.2%, and the furthest that an atom moved within the cell was 0.026 Å. The conventional cell is then a = 6.425, b = 6.547 and c = 15.573 Å, with α = 87.7°, β = 85.3° and γ = 79.1°.

The force constants come from moving each of the 50 atoms of the primitive cell by ±0.02 Å along three axes, in a supercell of 3150 atoms whose shortest repeat is 36.9 Å. On a mesh of 10×10×4 wave vectors, which avoids Γ, the frequencies reach 36.84 THz and average 14.54 THz. As interpolated, the lowest is imaginary, at 0.37i THz, and the 0.03% of the modes that are imaginary or under 0.1 THz are left out of every sum.

The softest interpolated modes were calculated again in supercells that hold their wave vectors, which are given in the conventional cell's reciprocal axes.

| q | Atoms in the supercell | Lowest mode as interpolated (THz) | Calculated directly (THz) |
| --- | --- | --- | --- |
| (−8/17, −6/17, −2/17) | 850 | 0.40i | 0.32i |
| (1/2, 1/2, 0) | 100 | 0.31i | 0.33i |
| (1/2, 3/8, 0) | 400 | 0.42i | 0.34i |

The mesh's modes are spread as follows, per atom of the crystal. Each mode is divided among the elements by their shares of its kinetic energy.

| Frequency (THz) | All | O | P | Ca | Sc |
| --- | --- | --- | --- | --- | --- |
| 0.00 to 1.23 | 0.0146 | 0.0050 | 0.0018 | 0.0069 | 0.0009 |
| 1.23 to 2.46 | 0.0818 | 0.0320 | 0.0091 | 0.0353 | 0.0055 |
| 2.46 to 3.68 | 0.1476 | 0.0741 | 0.0203 | 0.0405 | 0.0127 |
| 3.68 to 4.91 | 0.2355 | 0.1371 | 0.0314 | 0.0473 | 0.0197 |
| 4.91 to 6.14 | 0.2302 | 0.1407 | 0.0285 | 0.0407 | 0.0203 |
| 6.14 to 7.37 | 0.2351 | 0.1449 | 0.0246 | 0.0415 | 0.0240 |
| 7.37 to 8.60 | 0.1875 | 0.0972 | 0.0140 | 0.0492 | 0.0272 |
| 8.60 to 9.82 | 0.1870 | 0.0866 | 0.0116 | 0.0544 | 0.0344 |
| 9.82 to 11.05 | 0.1345 | 0.0667 | 0.0094 | 0.0215 | 0.0369 |
| 11.05 to 12.28 | 0.1194 | 0.0725 | 0.0076 | 0.0093 | 0.0301 |
| 12.28 to 13.51 | 0.1461 | 0.1272 | 0.0054 | 0.0047 | 0.0087 |
| 13.51 to 14.74 | 0.1122 | 0.1036 | 0.0028 | 0.0022 | 0.0036 |
| 14.74 to 15.96 | 0.0476 | 0.0441 | 0.0015 | 0.0011 | 0.0009 |
| 15.96 to 17.19 | 0.1161 | 0.0810 | 0.0318 | 0.0007 | 0.0027 |
| 17.19 to 18.42 | 0.1830 | 0.1351 | 0.0418 | 0.0017 | 0.0044 |
| 18.42 to 19.65 | 0.1273 | 0.0918 | 0.0298 | 0.0011 | 0.0046 |
| 19.65 to 20.88 | 0.0536 | 0.0403 | 0.0108 | 0.0005 | 0.0020 |
| 27.02 to 28.24 | 0.0400 | 0.0280 | 0.0119 | 0.0001 | 0.0001 |
| 28.24 to 29.47 | 0.0659 | 0.0502 | 0.0154 | 0.0001 | 0.0002 |
| 29.47 to 30.70 | 0.1466 | 0.1175 | 0.0283 | 0.0002 | 0.0006 |
| 30.70 to 31.93 | 0.1146 | 0.0780 | 0.0363 | 0.0001 | 0.0002 |
| 31.93 to 33.16 | 0.1185 | 0.0732 | 0.0450 | 0.0001 | 0.0002 |
| 33.16 to 34.38 | 0.0668 | 0.0404 | 0.0263 | 0.0001 | 0.0001 |
| 34.38 to 35.61 | 0.0534 | 0.0316 | 0.0216 | 0.0001 | 0.0001 |
| 35.61 to 36.84 | 0.0342 | 0.0210 | 0.0131 | 0.0001 | 0.0001 |

#### Heat capacity and entropy

With x = hν/kT, a mode adds k·x²eˣ/(eˣ − 1)² to the heat capacity, k[x/(eˣ − 1) − ln(1 − e⁻ˣ)] to the entropy, and hν/2 + kT ln(1 − e⁻ˣ) to the free energy. These are averaged over the mesh, and given per atom. The mean square frequency is 313.93 THz², which corresponds to a Debye temperature of (h/k)·√(5⟨ν²⟩/3) = 1098 K.

| T (K) | Free energy (meV) | Energy (meV) | Entropy (k) | Cv (k) | Cv (J/(g K)) |
| --- | --- | --- | --- | --- | --- |
| 0 | 90.21 | 90.21 | 0.0000 | 0.0000 | 0.0000 |
| 30 | 90.18 | 90.28 | 0.0393 | 0.0938 | 0.0330 |
| 40 | 90.13 | 90.40 | 0.0771 | 0.1759 | 0.0620 |
| 50 | 90.04 | 90.59 | 0.1266 | 0.2733 | 0.0963 |
| 75 | 89.61 | 91.46 | 0.2871 | 0.5375 | 0.1893 |
| 100 | 88.79 | 92.90 | 0.4768 | 0.7890 | 0.2780 |
| 125 | 87.54 | 94.84 | 0.6774 | 1.0128 | 0.3568 |
| 150 | 85.87 | 97.24 | 0.8798 | 1.2084 | 0.4257 |
| 200 | 81.22 | 103.17 | 1.2733 | 1.5289 | 0.5386 |
| 250 | 74.93 | 110.31 | 1.6425 | 1.7790 | 0.6267 |
| 300 | 67.11 | 118.42 | 1.9851 | 1.9790 | 0.6972 |
| 350 | 57.86 | 127.31 | 2.3028 | 2.1406 | 0.7541 |
| 400 | 47.29 | 136.83 | 2.5975 | 2.2719 | 0.8004 |
| 450 | 35.51 | 146.85 | 2.8714 | 2.3787 | 0.8380 |
| 500 | 22.58 | 157.30 | 3.1267 | 2.4659 | 0.8687 |
| 600 | −6.40 | 179.15 | 3.5886 | 2.5967 | 0.9148 |
| 700 | −39.12 | 201.93 | 3.9961 | 2.6870 | 0.9466 |
| 800 | −75.15 | 225.38 | 4.3593 | 2.7512 | 0.9692 |
| 900 | −114.14 | 249.30 | 4.6862 | 2.7980 | 0.9857 |
| 1000 | −155.82 | 273.57 | 4.9829 | 2.8331 | 0.9981 |

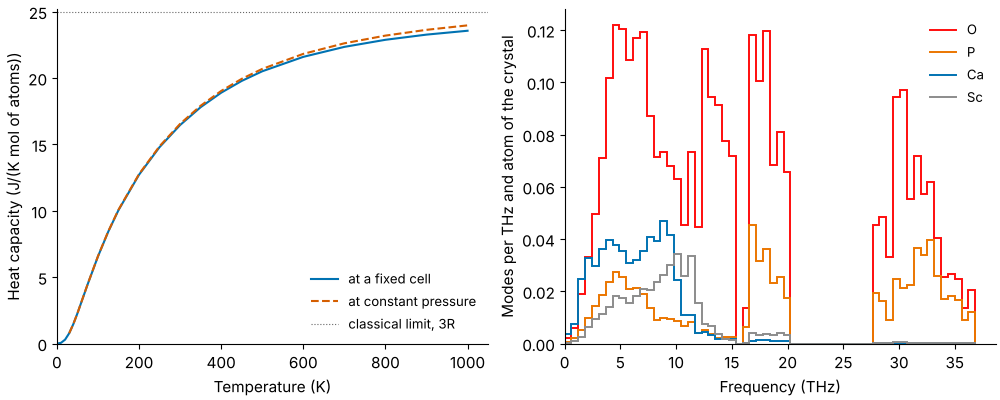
The lattice's heat capacity in S9 (left), and the density of the phonons from which it comes, divided among the elements by their shares of each mode's kinetic energy (right).

#### Stiffness

The cell was strained by ±0.6% in each of the six Voigt directions, with shears as engineering strains, and its atoms were relaxed each time. x, y and z are the Cartesian axes in which the conventional cell's unit vectors are a = (1.000, 0.000, 0.000), b = (0.188, 0.982, 0.000), c = (0.083, 0.025, 0.996). Stresses are in GPa, and positive in tension.

| Strain | xx | yy | zz | yz | xz | xy | Energy (meV/atom) | Largest shift (Å) |
| --- | --- | --- | --- | --- | --- | --- | --- | --- |
| +xx | 1.039 | 0.288 | 0.336 | 0.058 | −0.100 | 0.019 | 0.257 | 0.039 |
| −xx | −1.095 | −0.283 | −0.353 | −0.057 | 0.113 | −0.020 | 0.266 | 0.045 |
| +yy | 0.284 | 1.243 | 0.205 | 0.003 | 0.003 | 0.126 | 0.306 | 0.016 |
| −yy | −0.287 | −1.301 | −0.216 | −0.005 | −0.005 | −0.138 | 0.315 | 0.017 |
| +zz | 0.342 | 0.207 | 0.859 | −0.028 | −0.031 | −0.035 | 0.208 | 0.031 |
| −zz | −0.348 | −0.214 | −0.903 | 0.016 | 0.028 | 0.037 | 0.220 | 0.032 |
| +yz | 0.058 | 0.003 | −0.028 | 0.144 | −0.031 | −0.001 | 0.041 | 0.045 |
| −yz | −0.056 | −0.005 | 0.016 | −0.164 | 0.031 | 0.000 | 0.044 | 0.036 |
| +xz | −0.111 | 0.004 | −0.031 | −0.031 | 0.284 | 0.051 | 0.073 | 0.021 |
| −xz | 0.103 | −0.004 | 0.028 | 0.031 | −0.282 | −0.049 | 0.073 | 0.021 |
| +xy | 0.020 | 0.131 | −0.036 | 0.000 | 0.050 | 0.277 | 0.071 | 0.013 |
| −xy | −0.020 | −0.133 | 0.035 | 0.001 | −0.050 | −0.276 | 0.071 | 0.013 |

Each column of the stiffness is the difference between two such stresses over 0.012. So C₁₁ = (1.039 − (−1.095))/0.012 = 177.9 GPa. Making the matrix symmetric and giving it the relaxed structure's symmetry changes no entry by more than 0.1 GPa.

| C (GPa) | xx | yy | zz | yz | xz | xy |
| --- | --- | --- | --- | --- | --- | --- |
| xx | 177.9 | 47.6 | 57.4 | 9.6 | −17.8 | 3.3 |
| yy | 47.6 | 212.0 | 35.0 | 0.7 | 0.6 | 21.9 |
| zz | 57.4 | 35.0 | 146.8 | −3.7 | −4.9 | −5.9 |
| yz | 9.6 | 0.7 | −3.7 | 25.7 | −5.2 | −0.1 |
| xz | −17.8 | 0.6 | −4.9 | −5.2 | 47.2 | 8.4 |
| xy | 3.3 | 21.9 | −5.9 | −0.1 | 8.4 | 46.1 |

Its least eigenvalue is 23.8 GPa, so it resists every strain. Its inverse is the compliance S, and one over the sum of S's upper left nine entries is the static bulk modulus under even pressure, 87.3 GPa.

#### Grüneisen parameters

The force constants were calculated again in each of the twelve strained cells. A mode with eigenvector e and angular frequency ω then has γᵢ = −⟨e|∂D/∂εᵢ|e⟩/(2ω²) = −∂ln ω/∂εᵢ, where D is the dynamical matrix, and its volume parameter is the mean of γ along x, y and z. The optical modes at Γ are these. Modes within 0.005 THz share their mean. No separate long-range electric term is added to the phonons, so the splitting of longitudinal from transverse optical modes is missing at Γ and rough near it.

| Mode | THz | Mostly | γ xx | γ yy | γ zz | γ volume |
| --- | --- | --- | --- | --- | --- | --- |
| 4 | 1.50 | Ca 44% | 0.27 | 1.81 | 8.52 | 3.53 |
| 5 | 1.74 | Ca 48% | −1.54 | −3.89 | 1.53 | −1.30 |
| 6 | 2.02 | O 48% | −1.92 | −2.26 | 0.13 | −1.35 |
| 7 | 2.35 | O 42% | −0.62 | −0.25 | 1.30 | 0.14 |
| 8 | 2.44 | O 47% | −6.09 | −3.98 | 3.29 | −2.26 |
| 9 | 2.54 | O 41% | 0.86 | −1.40 | 0.21 | −0.11 |
| 10 | 2.82 | O 43% | 1.30 | −0.59 | 0.93 | 0.54 |
| 11 | 2.87 | O 48% | −3.03 | −1.85 | 1.51 | −1.12 |
| 12 | 3.27 | O 55% | −0.30 | −1.29 | 0.70 | −0.30 |
| 13 | 3.33 | O 64% | −1.25 | 0.26 | 0.78 | −0.07 |
| 14 | 3.52 | O 47% | 1.07 | −0.14 | 1.79 | 0.91 |
| 15 | 3.58 | O 64% | −0.99 | −1.20 | −0.67 | −0.96 |
| 16 | 3.79 | Ca 51% | 2.60 | 0.07 | 0.93 | 1.20 |
| 17 | 3.88 | O 47% | 0.64 | −0.45 | 0.44 | 0.21 |
| 18 | 4.01 | O 51% | 0.06 | 0.12 | 0.98 | 0.39 |
| 19 | 4.11 | O 57% | −0.52 | −0.71 | 0.70 | −0.18 |
| 20 | 4.28 | O 59% | 1.16 | 0.00 | 1.91 | 1.02 |
| 21 | 4.38 | O 59% | −0.74 | −0.35 | 0.74 | −0.11 |
| 22 | 4.43 | O 59% | −0.10 | −0.09 | 0.66 | 0.15 |
| 23 | 4.46 | O 48% | −1.37 | −0.55 | 0.84 | −0.36 |
| 24 | 4.63 | O 55% | 0.28 | −0.95 | 0.93 | 0.09 |
| 25 | 4.70 | O 55% | 1.00 | 0.64 | 0.62 | 0.75 |
| 26 | 4.89 | O 61% | −0.26 | −0.90 | −0.05 | −0.40 |
| 27 | 4.99 | O 48% | 0.55 | −0.52 | 1.02 | 0.35 |
| 28 | 5.16 | O 54% | 0.64 | 0.07 | 0.82 | 0.51 |
| 29 | 5.22 | O 50% | −0.03 | 0.54 | 0.51 | 0.34 |
| 30 | 5.25 | O 56% | 0.00 | −0.31 | 0.33 | 0.01 |
| 31 | 5.43 | O 65% | 0.50 | 0.16 | 1.54 | 0.73 |
| 32 | 5.55 | O 78% | 0.23 | −0.21 | 0.30 | 0.11 |
| 33 | 5.60 | O 69% | 0.80 | 0.06 | 0.09 | 0.32 |
| 34 | 5.78 | O 50% | 0.58 | 0.54 | 2.02 | 1.04 |
| 35 | 5.86 | O 54% | 0.17 | −0.17 | 0.95 | 0.32 |
| 36 | 5.91 | O 55% | 0.46 | −0.04 | 1.61 | 0.68 |
| 37 | 6.02 | O 63% | −0.29 | −0.22 | 0.70 | 0.06 |
| 38 | 6.06 | O 78% | 0.48 | −0.77 | 1.04 | 0.25 |
| 39 | 6.20 | O 66% | 0.66 | 0.46 | 0.72 | 0.61 |
| 40 | 6.38 | O 66% | 0.02 | 0.68 | 1.78 | 0.83 |
| 41 | 6.40 | O 61% | −0.20 | 0.04 | 0.54 | 0.12 |
| 42 | 6.50 | O 67% | 0.97 | 0.53 | 0.51 | 0.67 |
| 43 | 6.71 | O 69% | −0.01 | −0.09 | 0.39 | 0.10 |
| 44 | 6.83 | O 69% | 0.16 | 0.38 | 0.77 | 0.43 |
| 45 | 6.92 | O 76% | 0.21 | −0.07 | 0.12 | 0.08 |
| 46 | 6.98 | O 70% | 0.18 | 0.46 | 1.03 | 0.55 |
| 47 | 7.13 | O 67% | 0.60 | 0.35 | 1.41 | 0.79 |
| 48 | 7.22 | O 69% | 0.39 | 0.85 | 0.56 | 0.60 |
| 49 | 7.25 | O 68% | 0.13 | 0.21 | 1.19 | 0.51 |
| 50 | 7.43 | O 61% | 0.59 | 0.70 | 1.14 | 0.81 |
| 51 | 7.54 | O 60% | 0.33 | 0.52 | 1.19 | 0.68 |
| 52 | 7.67 | O 56% | 0.81 | 0.61 | 1.49 | 0.97 |
| 53 | 7.78 | O 68% | 0.77 | 0.49 | 0.93 | 0.73 |
| 54 | 7.84 | O 60% | 0.54 | 1.04 | 1.67 | 1.08 |
| 55 | 8.21 | O 40% | 0.55 | 0.61 | 1.87 | 1.01 |
| 56 | 8.29 | O 51% | 0.85 | 0.43 | 1.79 | 1.02 |
| 57 | 8.49 | O 52% | 0.83 | 1.73 | 1.49 | 1.35 |
| 58 | 8.69 | O 39% | 0.82 | 0.22 | 1.82 | 0.95 |
| 59 | 8.82 | Ca 46% | 1.44 | 1.19 | 1.74 | 1.46 |
| 60 | 8.96 | Ca 45% | 0.82 | 3.05 | 1.05 | 1.64 |
| 61 | 9.08 | O 46% | 0.67 | 2.26 | 1.18 | 1.37 |
| 62 | 9.17 | O 35% | 0.84 | 0.85 | 2.29 | 1.33 |
| 63 | 9.34 | O 48% | 0.95 | 0.51 | 1.89 | 1.12 |
| 64 | 9.44 | Ca 61% | 0.61 | 1.59 | 1.74 | 1.31 |
| 65 | 9.52 | O 42% | 0.55 | 2.91 | 1.10 | 1.52 |
| 66 | 9.67 | O 48% | 0.61 | 2.69 | 1.20 | 1.50 |
| 67 | 9.82 | O 49% | 0.28 | 3.42 | 1.08 | 1.59 |
| 68 | 10.07 | O 62% | 0.39 | 4.32 | 1.16 | 1.96 |
| 69 | 10.25 | O 47% | 0.15 | 2.47 | 0.43 | 1.02 |
| 70 | 10.46 | O 44% | 0.01 | 0.52 | 1.64 | 0.72 |
| 71 | 10.69 | O 44% | 0.73 | 0.12 | 1.54 | 0.80 |
| 72 | 11.02 | O 51% | 2.95 | 0.49 | 0.90 | 1.45 |
| 73 | 11.20 | O 59% | 2.67 | 1.44 | 0.68 | 1.60 |
| 74 | 11.29 | O 52% | 2.40 | 2.83 | 0.56 | 1.93 |
| 75 | 11.45 | O 57% | 1.34 | 0.53 | 0.94 | 0.94 |
| 76 | 11.48 | O 60% | 1.89 | 3.01 | 0.56 | 1.82 |
| 77 | 11.57 | O 62% | 2.66 | 0.95 | 0.63 | 1.41 |
| 78 | 11.63 | O 82% | 0.18 | 1.03 | 0.42 | 0.54 |
| 79 | 11.74 | O 53% | 3.55 | 1.01 | 0.66 | 1.74 |
| 80 | 12.33 | O 94% | 0.34 | 0.14 | 0.49 | 0.32 |
| 81 | 12.46 | O 79% | 0.47 | 0.26 | 0.73 | 0.49 |
| 82 | 12.76 | O 90% | 0.77 | 0.76 | 0.66 | 0.73 |
| 83 | 12.85 | O 91% | 0.38 | 0.63 | 0.72 | 0.58 |
| 84 | 12.95 | O 91% | 0.58 | 0.55 | 0.48 | 0.54 |
| 85 | 13.19 | O 95% | 0.37 | 0.57 | 0.48 | 0.47 |
| 86 | 13.24 | O 96% | 0.38 | 0.65 | 0.40 | 0.48 |
| 87 | 13.50 | O 94% | 0.88 | 0.61 | 0.55 | 0.68 |
| 88 | 13.60 | O 96% | 0.90 | 0.68 | 0.46 | 0.68 |
| 89 | 14.01 | O 94% | 0.66 | 0.65 | 0.60 | 0.64 |
| 90 | 14.27 | O 96% | 0.87 | 0.58 | 0.52 | 0.66 |
| 91 | 14.47 | O 93% | 0.48 | 0.90 | 0.50 | 0.63 |
| 92 | 14.79 | O 90% | 0.33 | 0.98 | 1.09 | 0.80 |
| 93 | 14.93 | O 95% | 0.62 | 0.38 | 0.29 | 0.43 |
| 94 | 15.20 | O 95% | 0.56 | 0.87 | 0.59 | 0.67 |
| 95 | 16.65 | O 64% | 0.08 | 0.32 | 0.14 | 0.18 |
| 96 | 16.72 | O 67% | 0.21 | 0.30 | 0.10 | 0.20 |
| 97 | 16.80 | O 69% | 0.11 | 0.36 | 0.16 | 0.21 |
| 98 | 17.01 | O 69% | 0.05 | 0.29 | 0.17 | 0.17 |
| 99 | 17.03 | O 68% | −0.01 | 0.29 | 0.30 | 0.20 |
| 100 | 17.19 | O 69% | 0.17 | 0.24 | 0.22 | 0.21 |
| 101 | 17.33 | O 72% | 0.19 | 0.27 | 0.19 | 0.22 |
| 102 | 17.51 | O 73% | 0.10 | 0.42 | 0.24 | 0.25 |
| 103 | 17.57 | O 72% | 0.28 | 0.41 | 0.14 | 0.28 |
| 104 | 17.66 | O 73% | 0.17 | 0.35 | 0.19 | 0.23 |
| 105 | 17.89 | O 76% | 0.36 | 0.13 | 0.21 | 0.23 |
| 106 | 17.93 | O 74% | 0.68 | 0.27 | 0.19 | 0.38 |
| 107 | 18.24 | O 72% | 0.79 | 0.31 | 0.41 | 0.50 |
| 108 | 18.27 | O 73% | 0.58 | 0.33 | 0.36 | 0.42 |
| 109 | 18.30 | O 71% | 0.45 | 0.65 | 0.28 | 0.46 |
| 110 | 18.54 | O 75% | 0.71 | 0.32 | 0.33 | 0.45 |
| 111 | 18.77 | O 69% | 0.85 | 0.23 | 0.32 | 0.47 |
| 112 | 18.89 | O 69% | 0.25 | 0.65 | 0.29 | 0.40 |
| 113 | 19.04 | O 71% | 0.78 | 0.21 | 0.36 | 0.45 |
| 114 | 19.22 | O 71% | 0.69 | 0.34 | 0.25 | 0.43 |
| 115 | 19.47 | O 75% | 0.57 | 0.22 | 0.23 | 0.34 |
| 116 | 19.51 | O 77% | 0.22 | 0.43 | 0.35 | 0.33 |
| 117 | 19.81 | O 77% | 0.07 | 0.54 | 0.48 | 0.36 |
| 118 | 20.13 | O 74% | 0.17 | 0.91 | 0.64 | 0.57 |
| 119 | 27.71 | O 70% | 0.41 | 0.54 | 0.35 | 0.44 |
| 120 | 28.02 | O 68% | 0.67 | 0.49 | 0.36 | 0.51 |
| 121 | 28.54 | O 70% | 1.07 | 0.33 | −0.03 | 0.46 |
| 122 | 28.83 | O 81% | 0.22 | 0.76 | 0.37 | 0.45 |
| 123 | 29.33 | O 80% | 0.66 | 0.48 | −0.09 | 0.35 |
| 124 | 29.54 | O 72% | 0.37 | 0.38 | 0.35 | 0.37 |
| 125 | 29.62 | O 73% | 0.42 | 0.41 | 0.34 | 0.39 |
| 126 | 29.69 | O 74% | 0.37 | 0.46 | 0.32 | 0.38 |
| 127 | 29.83 | O 79% | 0.36 | 0.76 | 0.21 | 0.44 |
| 128 | 30.17 | O 89% | 0.25 | 0.58 | 0.48 | 0.44 |
| 129 | 30.32 | O 74% | 0.51 | 0.59 | 0.37 | 0.49 |
| 130 | 30.47 | O 88% | 0.42 | 0.35 | 0.33 | 0.37 |
| 131 | 30.55 | O 76% | 0.47 | 0.42 | 0.43 | 0.44 |
| 132 | 30.77 | O 79% | 0.76 | 0.42 | 0.36 | 0.51 |
| 133 | 30.96 | O 64% | 0.43 | 0.57 | 0.45 | 0.48 |
| 134 | 31.28 | O 77% | 0.24 | 0.72 | 0.69 | 0.55 |
| 135 | 31.69 | O 62% | 0.68 | 0.56 | 0.39 | 0.54 |
| 136 | 31.80 | O 64% | 0.68 | 0.47 | 0.32 | 0.49 |
| 137 | 31.84 | O 64% | 0.48 | 0.52 | 0.43 | 0.47 |
| 138 | 32.30 | O 66% | 0.55 | 0.77 | 0.36 | 0.56 |
| 139 | 32.47 | O 64% | 0.51 | 0.44 | 0.45 | 0.47 |
| 140 | 32.52 | O 61% | 0.51 | 0.39 | 0.45 | 0.45 |
| 141 | 32.62 | O 62% | 0.57 | 0.49 | 0.34 | 0.47 |
| 142 | 32.92 | O 58% | 0.29 | 0.58 | 0.43 | 0.43 |
| 143 | 33.08 | O 63% | 0.41 | 0.98 | 0.53 | 0.64 |
| 144 | 33.19 | O 61% | 0.47 | 0.63 | 0.34 | 0.48 |
| 145 | 33.36 | O 59% | 0.42 | 0.51 | 0.38 | 0.44 |
| 146 | 33.71 | O 61% | 0.72 | 0.40 | 0.39 | 0.51 |
| 147 | 34.50 | O 58% | 0.67 | 0.63 | 0.22 | 0.51 |
| 148 | 34.73 | O 59% | 0.73 | 0.41 | 0.31 | 0.48 |
| 149 | 35.27 | O 60% | 0.66 | 0.27 | 0.28 | 0.41 |
| 150 | 36.30 | O 63% | 0.48 | 0.50 | 0.57 | 0.52 |

Over the whole mesh, with the branches numbered by frequency at each wave vector:

| Branch | Range (THz) | Mean γ | Its standard deviation | Heat capacity at 300 K (k) | Mostly |
| --- | --- | --- | --- | --- | --- |
| 1 | 0.37i to 1.56 | −9.27 | 16.97 | 0.948 | Ca 51% |
| 2 | 0.42 to 2.01 | −0.26 | 1.67 | 0.995 | Ca 50% |
| 3 | 0.83 to 2.34 | −0.69 | 1.34 | 0.992 | Ca 45% |
| 4 | 1.48 to 2.49 | 0.13 | 0.88 | 0.990 | O 40% |
| 5 | 1.67 to 2.82 | −0.14 | 0.66 | 0.988 | O 47% |
| 6 | 2.00 to 2.95 | 0.12 | 0.70 | 0.986 | O 48% |
| 7 | 2.28 to 3.15 | 0.15 | 0.57 | 0.984 | O 48% |
| 8 | 2.42 to 3.34 | 0.13 | 0.48 | 0.981 | O 49% |
| 9 | 2.57 to 3.58 | 0.13 | 0.44 | 0.979 | O 48% |
| 10 | 2.70 to 3.68 | 0.00 | 0.45 | 0.977 | O 52% |
| 11 | 2.89 to 3.79 | 0.05 | 0.43 | 0.975 | O 52% |
| 12 | 3.16 to 3.94 | 0.16 | 0.41 | 0.973 | O 53% |
| 13 | 3.34 to 4.09 | 0.10 | 0.39 | 0.971 | O 55% |
| 14 | 3.48 to 4.22 | 0.10 | 0.33 | 0.969 | O 55% |
| 15 | 3.60 to 4.26 | 0.02 | 0.38 | 0.968 | O 57% |
| 16 | 3.67 to 4.43 | 0.11 | 0.31 | 0.966 | O 58% |
| 17 | 3.86 to 4.49 | 0.08 | 0.32 | 0.964 | O 60% |
| 18 | 3.99 to 4.54 | 0.09 | 0.29 | 0.962 | O 60% |
| 19 | 4.13 to 4.66 | 0.11 | 0.27 | 0.960 | O 60% |
| 20 | 4.24 to 4.74 | 0.17 | 0.27 | 0.958 | O 59% |
| 21 | 4.32 to 4.83 | 0.15 | 0.26 | 0.957 | O 59% |
| 22 | 4.42 to 4.87 | 0.15 | 0.28 | 0.955 | O 59% |
| 23 | 4.49 to 4.96 | 0.23 | 0.27 | 0.953 | O 59% |
| 24 | 4.62 to 5.04 | 0.29 | 0.29 | 0.951 | O 59% |
| 25 | 4.71 to 5.12 | 0.35 | 0.25 | 0.949 | O 59% |
| 26 | 4.82 to 5.22 | 0.34 | 0.32 | 0.948 | O 60% |
| 27 | 4.91 to 5.39 | 0.41 | 0.18 | 0.946 | O 61% |
| 28 | 5.06 to 5.47 | 0.42 | 0.18 | 0.943 | O 60% |
| 29 | 5.17 to 5.56 | 0.45 | 0.17 | 0.941 | O 60% |
| 30 | 5.26 to 5.66 | 0.47 | 0.17 | 0.939 | O 60% |
| 31 | 5.35 to 5.75 | 0.49 | 0.22 | 0.936 | O 61% |
| 32 | 5.47 to 5.88 | 0.57 | 0.21 | 0.934 | O 62% |
| 33 | 5.60 to 6.01 | 0.56 | 0.25 | 0.931 | O 60% |
| 34 | 5.73 to 6.21 | 0.58 | 0.23 | 0.929 | O 61% |
| 35 | 5.82 to 6.31 | 0.56 | 0.26 | 0.926 | O 62% |
| 36 | 5.92 to 6.47 | 0.57 | 0.28 | 0.923 | O 62% |
| 37 | 6.02 to 6.57 | 0.62 | 0.24 | 0.920 | O 62% |
| 38 | 6.08 to 6.63 | 0.68 | 0.19 | 0.918 | O 63% |
| 39 | 6.21 to 6.77 | 0.69 | 0.21 | 0.915 | O 63% |
| 40 | 6.34 to 6.85 | 0.60 | 0.20 | 0.913 | O 61% |
| 41 | 6.40 to 6.93 | 0.63 | 0.19 | 0.911 | O 62% |
| 42 | 6.51 to 7.06 | 0.67 | 0.24 | 0.907 | O 61% |
| 43 | 6.65 to 7.16 | 0.73 | 0.24 | 0.905 | O 61% |
| 44 | 6.78 to 7.22 | 0.75 | 0.24 | 0.903 | O 62% |
| 45 | 6.85 to 7.30 | 0.77 | 0.24 | 0.900 | O 62% |
| 46 | 6.95 to 7.41 | 0.80 | 0.22 | 0.897 | O 61% |
| 47 | 7.06 to 7.49 | 0.77 | 0.20 | 0.894 | O 60% |
| 48 | 7.18 to 7.60 | 0.87 | 0.21 | 0.892 | O 59% |
| 49 | 7.25 to 7.71 | 0.92 | 0.23 | 0.888 | O 56% |
| 50 | 7.37 to 7.82 | 0.97 | 0.18 | 0.884 | O 51% |
| 51 | 7.53 to 7.92 | 1.06 | 0.23 | 0.881 | O 51% |
| 52 | 7.65 to 8.09 | 1.07 | 0.20 | 0.877 | O 53% |
| 53 | 7.75 to 8.20 | 1.06 | 0.16 | 0.873 | O 54% |
| 54 | 7.82 to 8.38 | 1.12 | 0.14 | 0.870 | O 51% |
| 55 | 8.13 to 8.60 | 1.15 | 0.14 | 0.866 | O 50% |
| 56 | 8.28 to 8.68 | 1.14 | 0.12 | 0.862 | O 47% |
| 57 | 8.43 to 8.81 | 1.17 | 0.14 | 0.857 | O 50% |
| 58 | 8.58 to 8.95 | 1.19 | 0.16 | 0.853 | O 47% |
| 59 | 8.67 to 9.10 | 1.15 | 0.14 | 0.849 | O 47% |
| 60 | 8.79 to 9.21 | 1.31 | 0.23 | 0.846 | O 45% |
| 61 | 8.91 to 9.26 | 1.21 | 0.16 | 0.842 | O 48% |
| 62 | 9.00 to 9.45 | 1.20 | 0.14 | 0.837 | O 48% |
| 63 | 9.19 to 9.54 | 1.21 | 0.12 | 0.833 | O 46% |
| 64 | 9.33 to 9.64 | 1.22 | 0.17 | 0.828 | O 44% |
| 65 | 9.46 to 9.76 | 1.33 | 0.21 | 0.824 | O 46% |
| 66 | 9.63 to 9.88 | 1.28 | 0.17 | 0.820 | O 47% |
| 67 | 9.75 to 10.01 | 1.26 | 0.15 | 0.815 | O 48% |
| 68 | 9.94 to 10.16 | 1.24 | 0.20 | 0.810 | O 51% |
| 69 | 10.08 to 10.35 | 1.25 | 0.18 | 0.805 | O 48% |
| 70 | 10.17 to 10.73 | 1.15 | 0.14 | 0.799 | O 46% |
| 71 | 10.27 to 10.98 | 1.12 | 0.13 | 0.792 | O 49% |
| 72 | 10.44 to 11.16 | 1.33 | 0.18 | 0.785 | O 52% |
| 73 | 10.68 to 11.30 | 1.43 | 0.21 | 0.777 | O 53% |
| 74 | 10.90 to 11.47 | 1.42 | 0.20 | 0.771 | O 54% |
| 75 | 11.05 to 11.58 | 1.32 | 0.22 | 0.765 | O 57% |
| 76 | 11.19 to 11.75 | 1.11 | 0.37 | 0.759 | O 62% |
| 77 | 11.32 to 11.97 | 1.09 | 0.34 | 0.755 | O 62% |
| 78 | 11.51 to 12.26 | 0.87 | 0.28 | 0.747 | O 64% |
| 79 | 11.72 to 12.44 | 0.68 | 0.29 | 0.737 | O 72% |
| 80 | 12.33 to 12.60 | 0.38 | 0.13 | 0.726 | O 83% |
| 81 | 12.45 to 12.75 | 0.46 | 0.13 | 0.721 | O 86% |
| 82 | 12.64 to 12.87 | 0.55 | 0.08 | 0.715 | O 89% |
| 83 | 12.77 to 13.02 | 0.51 | 0.04 | 0.711 | O 90% |
| 84 | 12.85 to 13.16 | 0.50 | 0.06 | 0.707 | O 88% |
| 85 | 13.00 to 13.37 | 0.48 | 0.07 | 0.699 | O 89% |
| 86 | 13.10 to 13.48 | 0.53 | 0.09 | 0.695 | O 86% |
| 87 | 13.50 to 13.67 | 0.68 | 0.03 | 0.684 | O 91% |
| 88 | 13.61 to 13.84 | 0.72 | 0.02 | 0.678 | O 92% |
| 89 | 13.85 to 14.06 | 0.66 | 0.03 | 0.670 | O 93% |
| 90 | 14.11 to 14.37 | 0.66 | 0.04 | 0.661 | O 94% |
| 91 | 14.40 to 14.51 | 0.64 | 0.03 | 0.652 | O 92% |
| 92 | 14.61 to 14.84 | 0.69 | 0.08 | 0.642 | O 92% |
| 93 | 14.77 to 14.97 | 0.57 | 0.08 | 0.637 | O 92% |
| 94 | 15.04 to 15.24 | 0.63 | 0.03 | 0.628 | O 94% |
| 95 | 16.38 to 16.69 | 0.12 | 0.05 | 0.576 | O 67% |
| 96 | 16.61 to 16.76 | 0.18 | 0.02 | 0.570 | O 69% |
| 97 | 16.71 to 16.93 | 0.17 | 0.03 | 0.566 | O 71% |
| 98 | 16.82 to 17.02 | 0.18 | 0.02 | 0.562 | O 70% |
| 99 | 16.85 to 17.17 | 0.20 | 0.03 | 0.559 | O 70% |
| 100 | 16.97 to 17.25 | 0.17 | 0.02 | 0.554 | O 71% |
| 101 | 17.16 to 17.38 | 0.20 | 0.02 | 0.548 | O 74% |
| 102 | 17.30 to 17.52 | 0.20 | 0.02 | 0.544 | O 73% |
| 103 | 17.42 to 17.59 | 0.23 | 0.03 | 0.541 | O 73% |
| 104 | 17.55 to 17.75 | 0.24 | 0.02 | 0.535 | O 74% |
| 105 | 17.84 to 18.00 | 0.31 | 0.04 | 0.526 | O 77% |
| 106 | 17.95 to 18.14 | 0.38 | 0.06 | 0.521 | O 75% |
| 107 | 18.11 to 18.24 | 0.46 | 0.04 | 0.516 | O 73% |
| 108 | 18.19 to 18.32 | 0.46 | 0.04 | 0.514 | O 73% |
| 109 | 18.28 to 18.47 | 0.45 | 0.03 | 0.510 | O 72% |
| 110 | 18.49 to 18.71 | 0.46 | 0.04 | 0.503 | O 74% |
| 111 | 18.75 to 18.88 | 0.48 | 0.01 | 0.495 | O 71% |
| 112 | 18.90 to 19.07 | 0.47 | 0.03 | 0.488 | O 69% |
| 113 | 19.02 to 19.25 | 0.45 | 0.02 | 0.483 | O 71% |
| 114 | 19.22 to 19.41 | 0.46 | 0.02 | 0.476 | O 72% |
| 115 | 19.42 to 19.59 | 0.37 | 0.03 | 0.471 | O 75% |
| 116 | 19.51 to 19.87 | 0.41 | 0.03 | 0.464 | O 76% |
| 117 | 19.82 to 20.03 | 0.43 | 0.05 | 0.456 | O 76% |
| 118 | 20.02 to 20.16 | 0.57 | 0.04 | 0.451 | O 74% |
| 119 | 27.67 to 27.91 | 0.42 | 0.01 | 0.238 | O 71% |
| 120 | 27.95 to 28.21 | 0.53 | 0.02 | 0.232 | O 69% |
| 121 | 28.33 to 28.65 | 0.48 | 0.02 | 0.223 | O 68% |
| 122 | 28.72 to 28.86 | 0.46 | 0.01 | 0.216 | O 82% |
| 123 | 29.34 to 29.46 | 0.36 | 0.01 | 0.204 | O 78% |
| 124 | 29.42 to 29.55 | 0.38 | 0.02 | 0.203 | O 79% |
| 125 | 29.57 to 29.69 | 0.41 | 0.02 | 0.200 | O 78% |
| 126 | 29.66 to 29.90 | 0.38 | 0.03 | 0.197 | O 78% |
| 127 | 29.84 to 30.11 | 0.42 | 0.03 | 0.194 | O 80% |
| 128 | 30.18 to 30.29 | 0.42 | 0.02 | 0.189 | O 85% |
| 129 | 30.33 to 30.46 | 0.46 | 0.03 | 0.186 | O 81% |
| 130 | 30.40 to 30.53 | 0.47 | 0.03 | 0.184 | O 82% |
| 131 | 30.55 to 30.79 | 0.49 | 0.04 | 0.181 | O 75% |
| 132 | 30.76 to 31.15 | 0.49 | 0.03 | 0.175 | O 71% |
| 133 | 30.96 to 31.31 | 0.51 | 0.04 | 0.172 | O 69% |
| 134 | 31.30 to 31.59 | 0.51 | 0.03 | 0.167 | O 71% |
| 135 | 31.64 to 31.79 | 0.52 | 0.03 | 0.163 | O 64% |
| 136 | 31.74 to 31.95 | 0.52 | 0.03 | 0.161 | O 64% |
| 137 | 31.83 to 32.09 | 0.50 | 0.03 | 0.159 | O 63% |
| 138 | 32.10 to 32.42 | 0.49 | 0.03 | 0.155 | O 63% |
| 139 | 32.31 to 32.56 | 0.50 | 0.05 | 0.152 | O 63% |
| 140 | 32.44 to 32.77 | 0.53 | 0.08 | 0.149 | O 62% |
| 141 | 32.63 to 32.88 | 0.46 | 0.05 | 0.147 | O 60% |
| 142 | 32.82 to 33.21 | 0.52 | 0.07 | 0.144 | O 61% |
| 143 | 33.06 to 33.46 | 0.48 | 0.04 | 0.141 | O 61% |
| 144 | 33.18 to 33.71 | 0.50 | 0.03 | 0.137 | O 62% |
| 145 | 33.38 to 34.11 | 0.45 | 0.04 | 0.132 | O 60% |
| 146 | 33.74 to 34.67 | 0.47 | 0.03 | 0.126 | O 60% |
| 147 | 34.38 to 35.08 | 0.45 | 0.03 | 0.120 | O 59% |
| 148 | 34.72 to 35.49 | 0.45 | 0.05 | 0.114 | O 59% |
| 149 | 35.17 to 36.25 | 0.43 | 0.06 | 0.109 | O 60% |
| 150 | 36.27 to 36.84 | 0.53 | 0.03 | 0.099 | O 62% |

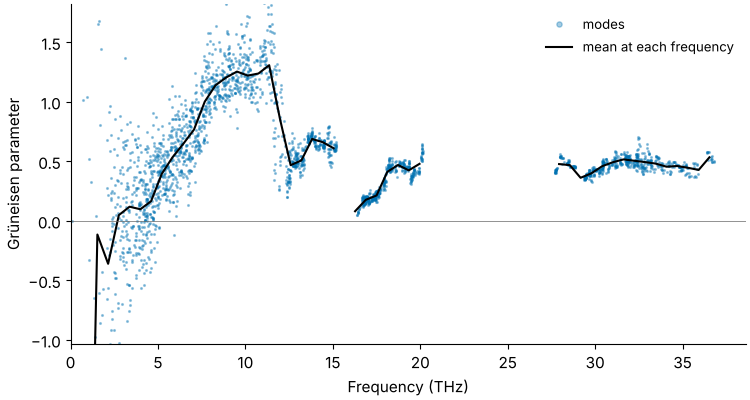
The volume Grüneisen parameters of 2,500 modes of S9 picked at random from the mesh, of which 24 lie outside the plot. A positive one softens as the crystal swells. Modes with a negative one hold 10.2% of the heat capacity at 300 K.

#### Expansion to first order

Warming at a fixed cell builds up a thermal pressure, positive in compression, whose slope with temperature is Σ c·γᵢ/V over the modes, where c is a mode's heat capacity. Letting the cell yield turns that into α = S·Σ c·γ/V. At 300 K, Cv = 1.9790 k per atom and V = 12.819 Å³ per atom, so Cv/V = 2.1313 MPa/K.

| Direction | γ, weighted by heat capacity | Thermal pressure's slope (MPa/K) | α (10⁻⁶/K) |
| --- | --- | --- | --- |
| xx | 0.308 | 0.657 | −0.93 |
| yy | 0.147 | 0.313 | −1.24 |
| zz | 0.979 | 2.086 | 14.43 |
| yz | −0.177 | −0.378 | −14.10 |
| xz | −0.177 | −0.377 | −9.42 |
| xy | 0.038 | 0.080 | 5.94 |

The first three add up to a volume coefficient of 12.3×10⁻⁶/K, and the shears are engineering strains. The tensor's principal values are −4.5, −1.9, 18.7×10⁻⁶/K. Zero-point motion alone swells the static cell by 0.68% in volume. The heat capacity at constant pressure adds T·V·α·C·α, which is 0.0107 k per atom at 300 K.

| T (K) | γ = αBV/Cv | α along a (10⁻⁶/K) | along b | along c | α volume | Volume over the static one (%) | Cp (J/(K mol of atoms)) |
| --- | --- | --- | --- | --- | --- | --- | --- |
| 30 | −1.269 | −1.63 | −2.98 | 3.06 | −1.47 | 0.676 | 0.781 |
| 40 | −0.631 | −2.05 | −3.29 | 3.93 | −1.37 | 0.675 | 1.465 |
| 50 | −0.310 | −2.34 | −3.46 | 4.72 | −1.05 | 0.673 | 2.277 |
| 75 | 0.080 | −2.66 | −3.42 | 6.59 | 0.53 | 0.673 | 4.478 |
| 100 | 0.265 | −2.65 | −3.00 | 8.20 | 2.58 | 0.676 | 6.576 |
| 125 | 0.365 | −2.47 | −2.48 | 9.47 | 4.56 | 0.685 | 8.443 |
| 150 | 0.421 | −2.23 | −1.99 | 10.45 | 6.28 | 0.699 | 10.078 |
| 200 | 0.474 | −1.74 | −1.19 | 11.79 | 8.94 | 0.737 | 12.760 |
| 250 | 0.494 | −1.30 | −0.59 | 12.63 | 10.84 | 0.787 | 14.860 |
| 300 | 0.502 | −0.93 | −0.13 | 13.20 | 12.26 | 0.845 | 16.543 |
| 350 | 0.505 | −0.62 | 0.23 | 13.62 | 13.35 | 0.909 | 17.909 |
| 400 | 0.507 | −0.36 | 0.52 | 13.92 | 14.20 | 0.978 | 19.022 |
| 450 | 0.507 | −0.15 | 0.75 | 14.16 | 14.88 | 1.051 | 19.933 |
| 500 | 0.507 | 0.03 | 0.93 | 14.34 | 15.43 | 1.127 | 20.681 |
| 600 | 0.507 | 0.30 | 1.21 | 14.61 | 16.24 | 1.285 | 21.814 |
| 700 | 0.506 | 0.48 | 1.40 | 14.78 | 16.79 | 1.451 | 22.611 |
| 800 | 0.506 | 0.61 | 1.53 | 14.91 | 17.18 | 1.621 | 23.190 |
| 900 | 0.506 | 0.71 | 1.63 | 14.99 | 17.46 | 1.794 | 23.624 |
| 1000 | 0.505 | 0.78 | 1.70 | 15.06 | 17.67 | 1.970 | 23.961 |

Under 30 K the mesh is too coarse for the few modes that count.

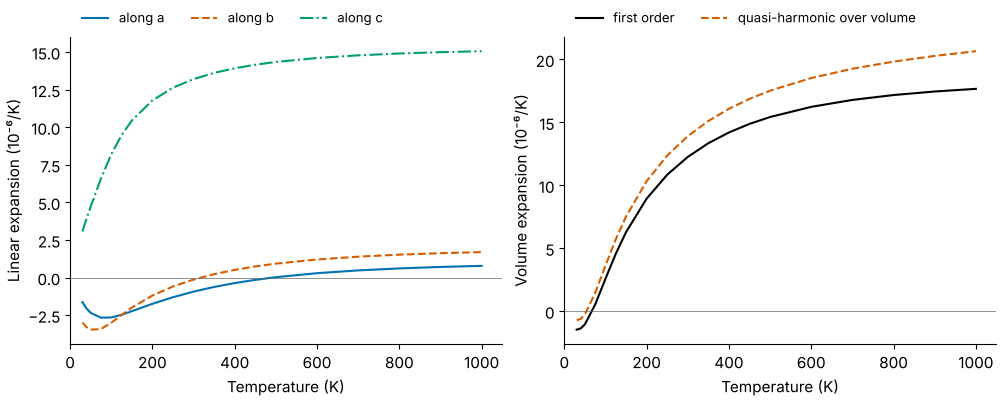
The coefficients of thermal expansion of S9, along the conventional cell's axes to first order (left) and of its volume (right). The quasi-harmonic curve ends where its least free energy leaves the volumes in the fit, or at 1,000 K.

#### The quasi-harmonic approximation over volume

At each of these volumes the cell's shape and the atoms were relaxed in the static potential, and the phonons were calculated again. Energies are in meV per atom, the static one being measured from the static minimum.

| Change (%) | Volume (Å³/atom) | Static energy | Static pressure (GPa) | Lowest mode (THz) | Mean (THz) | Phonons' free energy at 0 K | 300 K | 600 K | 900 K | In the fit |
| --- | --- | --- | --- | --- | --- | --- | --- | --- | --- | --- |
| −3.5 | 12.371 | 4.51 | 3.302 | 0.47i | 14.817 | 91.92 | 69.32 | −2.97 | −109.32 | yes |
| −2.0 | 12.563 | 1.44 | 1.826 | 0.54i | 14.697 | 91.17 | 68.42 | −4.30 | −111.15 | yes |
| −1.0 | 12.691 | 0.35 | 0.894 | 0.43i | 14.619 | 90.69 | 67.73 | −5.43 | −112.77 | yes |
| 0.0 | 12.819 | 0.00 | 0.000 | 0.39i | 14.542 | 90.21 | 67.10 | −6.42 | −114.17 | yes |
| 1.0 | 12.948 | 0.34 | −0.853 | 0.21i | 14.466 | 89.74 | 66.45 | −7.46 | −115.67 | yes |
| 2.0 | 13.076 | 1.35 | −1.665 | 0.35 | 14.394 | 89.29 | 65.95 | −8.20 | −116.69 | yes |
| 3.5 | 13.268 | 4.05 | −2.819 | 0.33 | 14.286 | 88.62 | 65.08 | −9.54 | −118.57 | yes |
| 5.0 | 13.460 | 8.09 | −3.892 | 0.32 | 14.181 | 87.97 | 64.25 | −10.81 | −120.34 | yes |
| 7.0 | 13.717 | 15.38 | −5.195 | 0.33 | 14.042 | 87.11 | 63.01 | −12.81 | −123.19 | yes |
| 9.5 | 14.037 | 27.21 | −6.588 | 0.32 | 13.882 | 86.12 | 61.53 | −15.19 | −126.58 | yes |

Modes that are imaginary or under 0.1 THz are left out of the sums, and take their entropy with them. So the fit uses the longest run of volumes round the static one in which a real lowest mode keeps a third of its frequency, the share that is left out changes by under 0.05%, the cell relaxed, and the results lie on smooth curves.

The static energy is fitted by a third-order Birch–Murnaghan curve, which gives the calculated pressures within 0.06 GPa, and the phonons' free energy by a parabola, which misses it at 300 K by at most 0.092 meV per atom. Their sum F is least at the equilibrium volume. There B = V·∂²F/∂V², α = (∂s/∂V)/B with s the entropy, and Cp = Cv + T·V·B·α².

| T (K) | Volume (Å³/atom) | B (GPa) | α volume (10⁻⁶/K) | The same to first order | Cp (J/(K mol of atoms)) |
| --- | --- | --- | --- | --- | --- |
| 0 | 12.9052 | 86.2 | 0.0 | 0.0 | 0.000 |
| 50 | 12.9048 | 86.1 | −0.3 | −1.0 | 2.278 |
| 75 | 12.9048 | 86.1 | 1.5 | 0.5 | 4.493 |
| 100 | 12.9056 | 86.0 | 3.6 | 2.6 | 6.599 |
| 125 | 12.9073 | 85.9 | 5.7 | 4.6 | 8.468 |
| 150 | 12.9094 | 85.7 | 7.5 | 6.3 | 10.100 |
| 200 | 12.9152 | 85.5 | 10.3 | 8.9 | 12.774 |
| 250 | 12.9227 | 85.2 | 12.4 | 10.8 | 14.864 |
| 300 | 12.9311 | 84.9 | 13.9 | 12.3 | 16.539 |
| 350 | 12.9406 | 84.6 | 15.1 | 13.3 | 17.897 |
| 400 | 12.9506 | 84.4 | 16.1 | 14.2 | 19.003 |
| 450 | 12.9615 | 84.1 | 16.9 | 14.9 | 19.906 |
| 500 | 12.9727 | 83.8 | 17.5 | 15.4 | 20.647 |
| 600 | 12.9961 | 83.2 | 18.5 | 16.2 | 21.765 |
| 700 | 13.0206 | 82.6 | 19.3 | 16.8 | 22.548 |
| 800 | 13.0461 | 82.0 | 19.8 | 17.2 | 23.113 |
| 900 | 13.0723 | 81.4 | 20.3 | 17.5 | 23.536 |
| 1000 | 13.0990 | 80.8 | 20.7 | 17.7 | 23.860 |

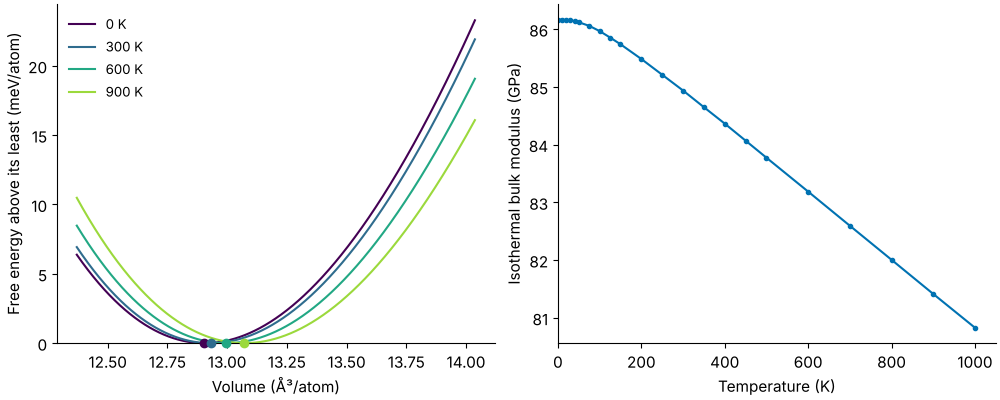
The fitted quasi-harmonic free energy of S9 against volume, each curve measured from its own lowest value, with a dot on each minimum that lies inside the range (left). The bulk modulus is the curvature at the minimum (right).

#### Error bars

The first-order calculation was repeated with a supercell of 1500 atoms, a mesh of 6×6×2 and strains of ±1.0%. Its lowest mode is 0.24 THz. At 300 K the two runs give the following.

| Run | α along a (10⁻⁶/K) | along b | along c | α volume | γ = αBV/Cv | Static B (GPa) | Cp (J/(K mol of atoms)) | Entropy (J/(K mol of atoms)) |
| --- | --- | --- | --- | --- | --- | --- | --- | --- |
| Main | −0.93 | −0.13 | 13.20 | 12.26 | 0.50 | 87.29 | 16.54 | 16.51 |
| Repeated | −1.29 | −1.08 | 13.66 | 11.69 | 0.48 | 87.13 | 16.57 | 16.55 |

The fit over volume was repeated without an outer volume.

| Fit | B (GPa) | α volume (10⁻⁶/K) |
| --- | --- | --- |
| All volumes | 84.94 | 13.91 |
| Without the smallest | 85.17 | 13.71 |
| Without the largest | 85.35 | 13.85 |

| Value | Source | Arithmetic | Change |
| --- | --- | --- | --- |
| Volume expansion, first order (10⁻⁶/K) | supercell, mesh and strain | 11.69 − 12.26 | −0.57 |
| Volume expansion, first order (10⁻⁶/K) | the two theories | 13.91 − 12.26 | 1.65 |
| Volume expansion, quasi-harmonic over volume (10⁻⁶/K) | the two theories | 12.26 − 13.91 | −1.65 |
| Volume expansion, quasi-harmonic over volume (10⁻⁶/K) | the fit's range | 13.71 − 13.91 | −0.20 |
| Grüneisen parameter, αBV/Cv | supercell, mesh and strain | 0.48 − 0.50 | −0.02 |
| Grüneisen parameter, αBV/Cv | the two theories | 1.65 × 0.0410, which is BV/Cv in 10⁶ K | 0.07 |
| Cp (J/(K mol of atoms)) | supercell, mesh and strain | 16.57 − 16.54 | 0.03 |
| Cp (J/(K mol of atoms)) | the expansion's bar | 2 × 1.75/25.06 × 0.09, which is Cp − Cv; 25.06 is the sum of the principal expansions without their signs | 0.01 |
| Vibrational entropy (J/(K mol of atoms)) | supercell, mesh and strain | 16.55 − 16.51 | 0.04 |
| Static bulk modulus (GPa) | supercell, mesh and strain | 87.13 − 87.29 | −0.16 |
| Bulk modulus, quasi-harmonic over volume (GPa) | the fit's range | 85.35 − 84.94 | 0.41 |

A value's bar is the root of the sum of the squares of its changes, and at least one in the last place that is printed.

### The polymorph's values

| At 300 K | Value | Error bar | The bar covers |
| --- | --- | --- | --- |
| Volume expansion, first order (10⁻⁶/K) | 12.3 | ±1.7 | supercell, mesh and strain; the two theories |
| Volume expansion, quasi-harmonic over volume (10⁻⁶/K) | 13.9 | ±1.7 | the two theories; the fit's range |
| Grüneisen parameter, αBV/Cv | 0.50 | ±0.07 | supercell, mesh and strain; the two theories |
| Cp (J/(K mol of atoms)) | 16.54 | ±0.03 | supercell, mesh and strain; the expansion's bar |
| Vibrational entropy (J/(K mol of atoms)) | 16.51 | ±0.04 | supercell, mesh and strain |
| Static bulk modulus (GPa) | 87.3 | ±0.2 | supercell, mesh and strain |
| Bulk modulus, quasi-harmonic over volume (GPa) | 84.9 | ±0.4 | the fit's range |
| Cp (J/(g K)) | 0.701 | ±0.001 | supercell, mesh and strain; the expansion's bar |
| Debye temperature of the hot limit, from the mean square frequency (K) | 1098 | not calculated | nothing |

The linear expansion of S9 at 300 K, to first order and in 10⁻⁶/K, is:

| Run | Along a | Along b | Along c | Least principal value | Middle | Greatest |
| --- | --- | --- | --- | --- | --- | --- |
| Main | −0.9 | −0.1 | 13.2 | −4.5 | −1.9 | 18.7 |
| Repeated with other settings | −1.3 | −1.1 | 13.7 | −7.4 | −2.7 | 21.7 |

As a test, six supercells were drawn from the harmonic phonons' own distribution of displacements, with zero-point motion. This is the rms force that the harmonic constants miss in them, as a share of the whole, at the first of 100, 300 and 600 K where it passes 40%. The test's supercell is smaller than the phonons', and has harmonic constants of its own. A large share need not shift an element's mean frequency much.

| T (K) | All atoms of S9 | O | P | Ca | Sc |
| --- | --- | --- | --- | --- | --- |
| 600 | 31% | 33% | 24% | 45% | 32% |

No bar covers anharmonicity beyond the quasi-harmonic level or the functional's error. With the force constants interpolated between the supercell's own wave vectors, S9 has imaginary modes down to 0.42i THz, which are left out of any sum that meets them. At q = (1/2, 3/8, 0) in the conventional cell's reciprocal axes, interpolation gives 0.42i THz, and a supercell that holds that wave vector gives 0.34i THz. So the structure may distort when cold, and values that hang on the lowest modes are unsure. For Ca in S9 45% of the rms force isn't harmonic at 600 K, so that element's motion is rough from there. No separate long-range electric term is added to the phonons, so the splitting of longitudinal from transverse optical modes is missing at Γ and rough near it. Values above room temperature assume that the phase survives.

## Inelastic neutron scattering of polymorph S9

The phonons here are calculated in the learned interatomic potential that was used for the structure search.

A neutron that creates a phonon loses that phonon's energy, so the scattering at each momentum transfer Q maps the spectrum. For one mode of angular frequency ω and eigenvector e, the strength is |Σ b·exp(−Q·U·Q/2)·(Q·e)/√m|²·(n + 1)·ħ/(2ω). Σ runs over the primitive cell's N atoms, b is the natural element's coherent scattering length in pymatgen's table, U the atom's mean square displacement, m its mass and n the mode's occupation. The dynamical matrix is taken at Q with the atoms' positions in its phases, so e already holds the phase factor through which the atoms interfere. S(Q, E) is the sum of the strengths in an energy bin, averaged over the directions of Q, and divided by N and by the bin's width. Modes under 0.1 THz are left out.

### Polymorph S9

The phonons are the learned potential's, from a supercell of 3150 atoms. In each of 40 shells of Q, 0.25 1/Å thick, 100 vectors were drawn at random. The table gives S(Q, E) in thousandths of fm² per meV and atom, averaged over ranges of Q in 1/Å. Empty rows are skipped. Below the optical modes the scattering comes from few of the vectors, and is the least sure. Warming fills the low modes, but its thermal factor also weakens every one-phonon line, so the warm spectrum can lie under the cold one at high energies.

| Energy (meV) | 20 K, Q 0 to 2 | 20 K, Q 2 to 4 | 20 K, Q 4 to 6 | 20 K, Q 6 to 8 | 20 K, Q 8 to 10 | 300 K, Q 2 to 10 |
| --- | --- | --- | --- | --- | --- | --- |
| 0.0 to 2.6 | 1.4 | 18.3 | 42.5 | 48.2 | 99.1 | 256.9 |
| 2.6 to 5.2 | 1.0 | 10.2 | 25.1 | 54.6 | 62.8 | 145.2 |
| 5.2 to 7.8 | 1.3 | 15.8 | 41.3 | 68.6 | 111.2 | 157.2 |
| 7.8 to 10.4 | 1.9 | 19.9 | 49.3 | 90.6 | 145.9 | 161.4 |
| 10.4 to 13.0 | 2.1 | 22.5 | 53.4 | 98.8 | 153.5 | 148.1 |
| 13.0 to 15.6 | 2.5 | 24.9 | 64.7 | 112.0 | 169.5 | 144.5 |
| 15.6 to 18.2 | 2.6 | 27.1 | 73.3 | 125.3 | 193.1 | 145.0 |
| 18.2 to 20.8 | 2.9 | 29.7 | 78.1 | 134.2 | 198.0 | 141.6 |
| 20.8 to 23.4 | 2.5 | 24.1 | 62.4 | 102.7 | 159.2 | 103.3 |
| 23.4 to 26.0 | 1.9 | 18.8 | 50.2 | 84.5 | 133.7 | 79.7 |
| 26.0 to 28.6 | 2.1 | 20.4 | 52.4 | 91.1 | 134.3 | 79.8 |
| 28.6 to 31.2 | 1.9 | 17.0 | 45.7 | 77.7 | 121.9 | 67.3 |
| 31.2 to 33.8 | 1.5 | 12.5 | 32.9 | 56.3 | 87.9 | 47.0 |
| 33.8 to 36.4 | 1.5 | 11.8 | 32.5 | 55.3 | 87.6 | 45.1 |
| 36.4 to 39.0 | 1.6 | 10.8 | 28.7 | 49.8 | 80.5 | 40.0 |
| 39.0 to 41.6 | 1.6 | 10.0 | 29.0 | 47.8 | 73.6 | 37.5 |
| 41.6 to 44.2 | 1.5 | 8.3 | 23.7 | 42.1 | 63.6 | 31.5 |
| 44.2 to 46.8 | 1.3 | 7.1 | 20.3 | 32.7 | 54.8 | 24.9 |
| 46.8 to 49.3 | 1.6 | 7.8 | 22.7 | 36.5 | 59.8 | 26.6 |
| 49.3 to 51.9 | 0.9 | 5.2 | 13.7 | 23.6 | 36.8 | 15.9 |
| 51.9 to 54.5 | 1.4 | 7.6 | 20.1 | 34.4 | 53.2 | 22.6 |
| 54.5 to 57.1 | 1.0 | 5.6 | 15.0 | 26.2 | 40.7 | 16.8 |
| 57.1 to 59.7 | 0.8 | 3.9 | 10.8 | 19.6 | 28.0 | 11.6 |
| 59.7 to 62.3 | 0.9 | 4.3 | 12.6 | 22.0 | 32.1 | 13.2 |
| 62.3 to 64.9 | 0.3 | 1.1 | 3.5 | 5.8 | 8.4 | 3.6 |
| 67.5 to 70.1 | 0.6 | 3.7 | 14.6 | 21.3 | 36.4 | 14.0 |
| 70.1 to 72.7 | 0.9 | 4.9 | 17.6 | 28.3 | 45.8 | 18.1 |
| 72.7 to 75.3 | 0.7 | 3.5 | 12.5 | 20.4 | 34.1 | 13.0 |
| 75.3 to 77.9 | 0.7 | 3.6 | 13.4 | 19.6 | 35.1 | 13.1 |
| 77.9 to 80.5 | 0.6 | 2.9 | 11.2 | 16.4 | 28.5 | 10.9 |
| 80.5 to 83.1 | 0.6 | 2.7 | 9.9 | 14.8 | 25.5 | 9.4 |
| 83.1 to 85.7 | 0.1 | 0.4 | 1.7 | 2.2 | 4.2 | 1.5 |
| 114.3 to 116.9 | 0.2 | 1.8 | 3.3 | 7.4 | 9.4 | 4.4 |
| 116.9 to 119.5 | 0.4 | 1.6 | 3.3 | 7.9 | 9.9 | 4.3 |
| 119.5 to 122.1 | 0.3 | 1.4 | 3.1 | 7.1 | 9.7 | 4.0 |
| 122.1 to 124.7 | 0.5 | 2.4 | 5.3 | 12.0 | 15.0 | 6.6 |
| 124.7 to 127.3 | 0.7 | 2.9 | 6.7 | 14.6 | 20.0 | 7.7 |
| 127.3 to 129.9 | 0.2 | 1.7 | 3.0 | 7.4 | 9.3 | 4.0 |
| 129.9 to 132.5 | 0.4 | 3.0 | 4.8 | 12.7 | 14.4 | 6.2 |
| 132.5 to 135.1 | 0.3 | 2.5 | 3.6 | 9.3 | 10.7 | 4.7 |
| 135.1 to 137.7 | 0.2 | 2.4 | 3.4 | 9.1 | 11.2 | 4.6 |
| 137.7 to 140.3 | 0.1 | 1.4 | 2.1 | 5.8 | 6.5 | 2.8 |
| 140.3 to 142.9 | 0.1 | 1.1 | 1.4 | 4.3 | 4.3 | 2.0 |
| 142.9 to 145.5 | 0.1 | 1.0 | 1.4 | 3.8 | 3.8 | 1.9 |
| 145.5 to 148.0 | 0.1 | 1.2 | 1.7 | 4.7 | 4.7 | 2.3 |
| 148.0 to 150.6 | 0.0 | 0.3 | 0.4 | 1.0 | 1.2 | 0.5 |
| 150.6 to 153.2 | 0.1 | 0.6 | 0.8 | 2.2 | 2.3 | 1.1 |

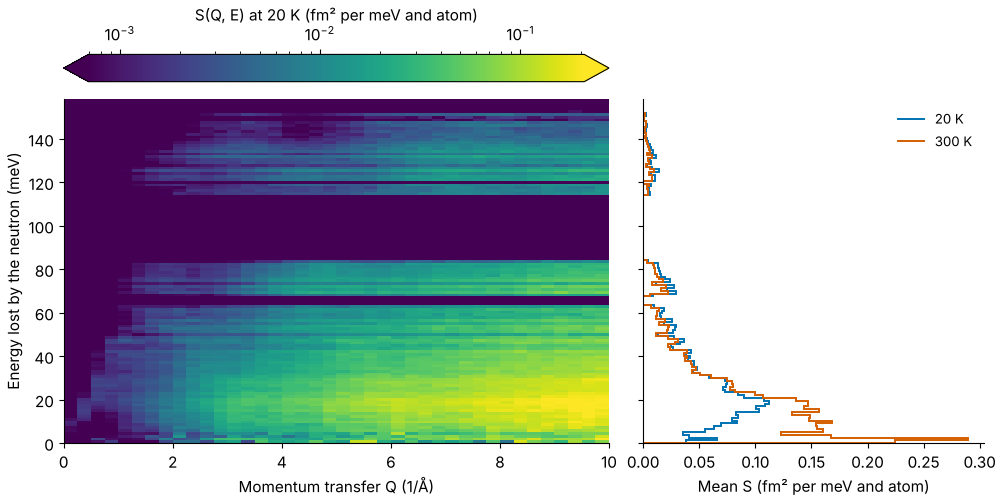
The coherent one-phonon scattering by a powder of S9 at 20 K (left, on a logarithmic scale), and its mean over Q from 2 to 10 1/Å at two temperatures (right). The speckle comes from sampling 100 vectors in each shell of Q.

These are the peaks of the mean spectrum at 20 K. A peak is a bin, 1.30 meV wide, that stands over three combined standard errors above the dip between it and any higher one. The search starts after the first bin that lies wholly above 0.1 THz, and at most the ten highest are listed.

| Energy (meV) | THz | S (fm² per meV and atom) | Standard error of S over ten batches of directions |
| --- | --- | --- | --- |
| 18.8 | 4.55 | 0.1119 | ±0.0017 |
| 27.9 | 6.75 | 0.0750 | ±0.0011 |
| 34.4 | 8.32 | 0.0484 | ±0.0008 |
| 42.2 | 10.21 | 0.0423 | ±0.0006 |
| 47.4 | 11.46 | 0.0363 | ±0.0008 |
| 53.9 | 13.03 | 0.0292 | ±0.0004 |
| 56.5 | 13.66 | 0.0253 | ±0.0005 |
| 69.5 | 16.80 | 0.0292 | ±0.0004 |
| 72.1 | 17.43 | 0.0273 | ±0.0004 |
| 74.7 | 18.06 | 0.0241 | ±0.0002 |

### Limits

As a test, six supercells were drawn from the harmonic phonons' own distribution of displacements, with zero-point motion. This is the rms force that the harmonic constants miss in them, as a share of the whole, at the first of 100, 300 and 600 K where it passes 40%. The test's supercell is smaller than the phonons', and has harmonic constants of its own. A large share need not shift an element's mean frequency much.

| T (K) | All atoms of S9 | O | P | Ca | Sc |
| --- | --- | --- | --- | --- | --- |
| 600 | 31% | 33% | 24% | 45% | 32% |

The bars cover the sampling alone. Incoherent scattering, absorption, scattering by several phonons and the modes' widths are left out, as is which Q and E an instrument can reach. With the force constants interpolated between the supercell's own wave vectors, S9 has imaginary modes down to 0.42i THz, which are left out of any sum that meets them. At q = (1/2, 3/8, 0) in the conventional cell's reciprocal axes, interpolation gives 0.42i THz, and a supercell that holds that wave vector gives 0.34i THz. So the structure may distort when cold, and values that hang on the lowest modes are unsure. For Ca in S9 45% of the rms force isn't harmonic at 600 K, so that element's motion is rough from there. No separate long-range electric term is added to the phonons, so the splitting of longitudinal from transverse optical modes is missing at Γ and rough near it.

## Powder patterns and thermal motion of polymorph S9

DFT here is VASP in r²SCAN+rVV10.

The phonons here are calculated in the learned interatomic potential that was used for the structure search.

A powder pattern is how a laboratory would recognise the phase. The lines' places follow from the cell by Bragg's law, λ = 2d sin θ, and their strengths from the structure factor F = Σ f·exp(−2π² g·U·g)·exp(2πi g·r), summed over the atoms. Here g is the reciprocal vector of length 1/d, r an atom's place, U its tensor of mean square displacements, and f its scattering strength. For X-rays f starts at the atomic number and falls with sin θ/λ, and for neutrons it's a fixed length, which doesn't grow with the atomic number. Both come from standard tables for neutral, natural atoms. The wavelength is set to λ = 1.5406 Å (copper Kα₁) throughout.

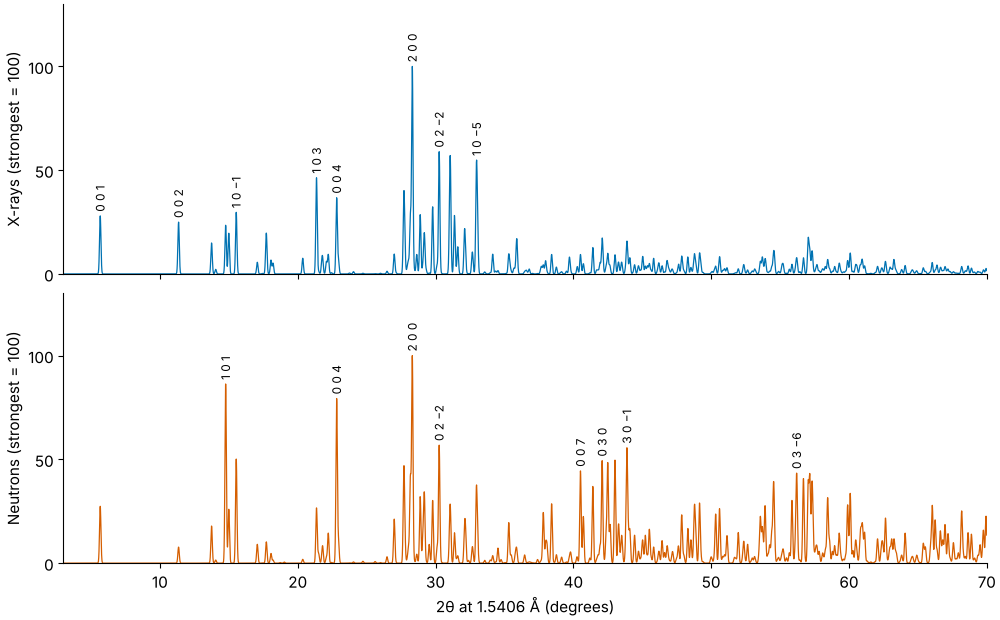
The calculated powder pattern of S9, for X-rays (top) and neutrons (bottom). Lines are given a full width of 0.12°, and some strong peaks are labelled, in the conventional cell of S9, by the reflection that adds the most at their top.

### Polymorph S9

DFT's static cell, in P1, has a = 6.426, b = 6.548 and c = 15.538 Å, with α = 87.6°, β = 85.4° and γ = 79.0°. The thermal strain comes from the learned potential's phonons in twelve strained cells. To first order it is the elastic compliance times Σ E·γ/V, where E is a mode's energy with its zero-point part, γ its Grüneisen tensor and V the volume. At 300 K that gives 0.13%, 0.16% and 0.55% along a, b and c. The cell then has a = 6.435, b = 6.559 and c = 15.624 Å, with α = 87.9°, β = 85.5° and γ = 78.9°, which is 0.8% larger in volume. The fractional coordinates are left as DFT's.

#### Thermal motion

An atom of mass m has U = Σ E·e·e*/(m·ω²), averaged over the mesh's wave vectors and summed over the branches, where E is a mode's energy with its zero-point part and e the atom's part of its eigenvector. These come from the learned potential's harmonic phonons, on a mesh of 10×10×4. A finite mesh misses a little of the longest waves' motion. At 300 K the distinct sites have the following, in Å², with B = 8π²U for the mean.

| Element and Wyckoff letter | x | y | z | Least U | Middle | Greatest | Mean U | B |
| --- | --- | --- | --- | --- | --- | --- | --- | --- |
| O a | 0.5539 | 0.6498 | 0.6971 | 0.0058 | 0.0092 | 0.0129 | 0.0093 | 0.73 |
| O a | 0.7376 | 0.0118 | 0.7969 | 0.0043 | 0.0118 | 0.0131 | 0.0097 | 0.77 |
| O a | 0.3866 | 0.4177 | 0.8034 | 0.0044 | 0.0111 | 0.0120 | 0.0092 | 0.72 |
| O a | 0.0901 | 0.1254 | 0.7940 | 0.0049 | 0.0086 | 0.0197 | 0.0110 | 0.87 |
| O a | 0.0947 | 0.8534 | 0.9898 | 0.0042 | 0.0087 | 0.0114 | 0.0081 | 0.64 |
| O a | 0.2341 | 0.1093 | 0.5247 | 0.0047 | 0.0071 | 0.0103 | 0.0074 | 0.58 |
| O a | 0.4132 | 0.1064 | 0.9407 | 0.0046 | 0.0071 | 0.0104 | 0.0073 | 0.58 |
| O a | 0.8764 | 0.4733 | 0.5297 | 0.0040 | 0.0101 | 0.0183 | 0.0108 | 0.85 |
| O a | 0.7573 | 0.5098 | 0.8185 | 0.0061 | 0.0101 | 0.0106 | 0.0089 | 0.70 |
| O a | 0.8958 | 0.1661 | 0.6599 | 0.0052 | 0.0094 | 0.0138 | 0.0095 | 0.75 |
| O a | 0.4110 | 0.7700 | 0.8482 | 0.0046 | 0.0073 | 0.0099 | 0.0072 | 0.57 |
| O a | 0.0520 | 0.8037 | 0.7196 | 0.0056 | 0.0092 | 0.0104 | 0.0084 | 0.66 |
| O a | 0.2597 | 0.4356 | 0.6051 | 0.0053 | 0.0084 | 0.0154 | 0.0097 | 0.76 |
| O a | 0.0899 | 0.3925 | 0.9611 | 0.0077 | 0.0144 | 0.0266 | 0.0162 | 1.28 |
| O a | 0.4158 | 0.0785 | 0.6621 | 0.0060 | 0.0091 | 0.0118 | 0.0090 | 0.71 |
| O a | 0.9399 | 0.8294 | 0.5382 | 0.0047 | 0.0089 | 0.0186 | 0.0107 | 0.85 |
| O a | 0.9582 | 0.3774 | 0.2528 | 0.0043 | 0.0121 | 0.0164 | 0.0109 | 0.86 |
| O a | 0.2595 | 0.6429 | 0.2632 | 0.0044 | 0.0133 | 0.0210 | 0.0129 | 1.02 |
| O a | 0.9058 | 0.0166 | 0.2520 | 0.0047 | 0.0098 | 0.0670 | 0.0272 | 2.14 |
| O a | 0.6004 | 0.7704 | 0.2597 | 0.0048 | 0.0091 | 0.0158 | 0.0099 | 0.78 |
| O a | 0.5733 | 0.2170 | 0.5213 | 0.0040 | 0.0106 | 0.0152 | 0.0099 | 0.78 |
| O a | 0.7520 | 0.7447 | 0.9894 | 0.0043 | 0.0069 | 0.0146 | 0.0086 | 0.68 |
| O a | 0.9013 | 0.6976 | 0.3919 | 0.0048 | 0.0158 | 0.0382 | 0.0196 | 1.55 |
| O a | 0.2590 | 0.2257 | 0.0872 | 0.0059 | 0.0131 | 0.0343 | 0.0178 | 1.40 |
| O a | 0.2439 | 0.1060 | 0.3094 | 0.0090 | 0.0117 | 0.0266 | 0.0158 | 1.24 |
| O a | 0.4177 | 0.7932 | 0.1254 | 0.0069 | 0.0089 | 0.0126 | 0.0095 | 0.75 |
| O a | 0.8804 | 0.1764 | 0.3927 | 0.0063 | 0.0169 | 0.0176 | 0.0136 | 1.07 |
| O a | 0.5762 | 0.4358 | 0.1826 | 0.0078 | 0.0094 | 0.0151 | 0.0107 | 0.85 |
| O a | 0.7736 | 0.0565 | 0.0764 | 0.0052 | 0.0105 | 0.0118 | 0.0091 | 0.72 |
| O a | 0.5854 | 0.7693 | 0.4948 | 0.0066 | 0.0164 | 0.0176 | 0.0135 | 1.07 |
| O a | 0.9408 | 0.6931 | 0.1245 | 0.0051 | 0.0077 | 0.0127 | 0.0085 | 0.67 |
| O a | 0.4494 | 0.4652 | 0.9907 | 0.0050 | 0.0108 | 0.0228 | 0.0128 | 1.01 |
| P a | 0.3712 | 0.2181 | 0.5817 | 0.0038 | 0.0049 | 0.0068 | 0.0052 | 0.41 |
| P a | 0.5309 | 0.5822 | 0.7923 | 0.0041 | 0.0050 | 0.0059 | 0.0050 | 0.40 |
| P a | 0.9419 | 0.0300 | 0.7423 | 0.0041 | 0.0050 | 0.0056 | 0.0049 | 0.39 |
| P a | 0.3064 | 0.3010 | 0.9942 | 0.0043 | 0.0055 | 0.0148 | 0.0082 | 0.65 |
| P a | 0.8898 | 0.8441 | 0.0474 | 0.0043 | 0.0048 | 0.0052 | 0.0048 | 0.38 |
| P a | 0.0025 | 0.1692 | 0.3023 | 0.0042 | 0.0047 | 0.0155 | 0.0081 | 0.64 |
| P a | 0.4624 | 0.6530 | 0.2079 | 0.0039 | 0.0065 | 0.0080 | 0.0061 | 0.48 |
| P a | 0.8266 | 0.6893 | 0.4867 | 0.0041 | 0.0049 | 0.0074 | 0.0055 | 0.43 |
| Ca a | 0.3161 | 0.7691 | 0.6000 | 0.0056 | 0.0089 | 0.0092 | 0.0079 | 0.63 |
| Ca a | 0.0162 | 0.6629 | 0.8708 | 0.0059 | 0.0103 | 0.0189 | 0.0117 | 0.92 |
| Ca a | 0.9172 | 0.5197 | 0.6746 | 0.0052 | 0.0068 | 0.0206 | 0.0109 | 0.86 |
| Ca a | 0.8898 | 0.3595 | 0.0933 | 0.0061 | 0.0069 | 0.1053 | 0.0395 | 3.12 |
| Ca a | 0.5177 | 0.0291 | 0.3965 | 0.0075 | 0.0238 | 0.0385 | 0.0233 | 1.84 |
| Ca a | 0.4922 | 0.1083 | 0.1826 | 0.0064 | 0.0072 | 0.0361 | 0.0166 | 1.31 |
| Sc a | 0.8995 | 0.1589 | 0.5236 | 0.0042 | 0.0044 | 0.0063 | 0.0050 | 0.39 |
| Sc a | 0.4120 | 0.0983 | 0.8021 | 0.0044 | 0.0051 | 0.0060 | 0.0052 | 0.41 |
| Sc a | 0.4231 | 0.7833 | 0.9920 | 0.0040 | 0.0055 | 0.0067 | 0.0054 | 0.43 |
| Sc a | 0.9437 | 0.6917 | 0.2606 | 0.0047 | 0.0049 | 0.0057 | 0.0051 | 0.40 |

| T (K) | Mean U of O | Mean U of P | Mean U of Ca | Mean U of Sc |
| --- | --- | --- | --- | --- |
| 0 | 0.0035 | 0.0016 | 0.0029 | 0.0016 |
| 100 | 0.0052 | 0.0026 | 0.0069 | 0.0023 |
| 200 | 0.0081 | 0.0042 | 0.0125 | 0.0037 |
| 300 | 0.0113 | 0.0060 | 0.0183 | 0.0052 |
| 400 | 0.0147 | 0.0078 | 0.0242 | 0.0067 |
| 600 | 0.0216 | 0.0114 | 0.0361 | 0.0099 |
| 900 | 0.0320 | 0.0170 | 0.0540 | 0.0147 |

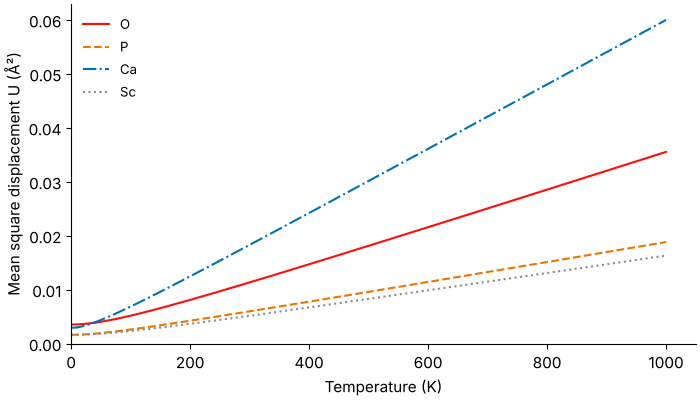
The harmonic mean square displacement along one direction in S9, averaged over directions and over each element's atoms. What remains at 0 K is zero-point motion.

#### The strongest X-ray line, worked through

For 2 0 0, d = 3.1494 Å, so 2θ = 28.31° and sin θ/λ = 0.1588 per Å. Each element's sum is over its atoms in the calculated cell of 50, and holds their phases and thermal factors.

| Element | f (electrons) | Sum, real part | Imaginary part |
| --- | --- | --- | --- |
| O | 6.32 | 1.983 | −4.397 |
| P | 11.38 | 2.339 | −4.118 |
| Ca | 15.47 | 2.836 | −2.170 |
| Sc | 16.37 | 2.060 | −3.290 |

Adding f times each sum gives |F| = 199.8 electrons. The line's strength is |F|² times the number of equivalent reflections, 2, times the Lorentz and polarisation factor (1 + cos²2θ)/(sin²θ·cos θ) = 30.6. Neutrons have the same form without the factor 1 + cos²2θ.

#### Lines

From 2θ = 3.1° to 70°, 363 distinct reflections reach 1% of the strongest for X-rays or for neutrons. These are the 150 strongest. Reflections that overlap are listed apart.

| h k l | d (Å) | 2θ (°) | Equivalents | X-ray F (electrons) | X-ray strength (strongest = 100) | Neutron F (fm) | Neutron strength (strongest = 100) |
| --- | --- | --- | --- | --- | --- | --- | --- |
| 0 0 1 | 15.5729 | 5.67 | 2 | 20.6 | 28.2 | 12.5 | 27.6 |
| 0 0 2 | 7.7864 | 11.35 | 2 | 39.0 | 25.1 | 13.2 | 7.8 |
| 0 1 0 | 6.4354 | 13.75 | 2 | 36.6 | 15.0 | 24.3 | 18.0 |
| 0 1 1 | 5.9938 | 14.77 | 2 | 29.8 | 8.6 | 31.8 | 26.9 |
| 1 0 1 | 5.9915 | 14.77 | 2 | 39.5 | 15.1 | 47.7 | 60.4 |
| 0 1 −1 | 5.9024 | 15.00 | 2 | 45.9 | 19.8 | 31.9 | 26.2 |
| 1 0 −1 | 5.6980 | 15.54 | 2 | 58.6 | 29.9 | 45.9 | 50.6 |
| 0 0 3 | 5.1910 | 17.07 | 2 | 28.1 | 5.7 | 21.4 | 9.2 |
| 1 1 0 | 5.0006 | 17.72 | 2 | 53.5 | 19.1 | 23.6 | 10.3 |
| 0 1 −2 | 4.9083 | 18.06 | 2 | 32.3 | 6.7 | 16.2 | 4.7 |
| 1 1 2 | 4.3572 | 20.37 | 2 | 39.1 | 7.6 | 11.4 | 1.8 |
| 1 0 3 | 4.1559 | 21.36 | 2 | 101.5 | 46.7 | 45.6 | 26.8 |
| 1 1 −2 | 4.0724 | 21.81 | 2 | 38.8 | 6.5 | 25.2 | 7.9 |
| 1 −1 1 | 4.0227 | 22.08 | 2 | 37.2 | 5.8 | 15.1 | 2.8 |
| 0 1 −3 | 3.9981 | 22.22 | 2 | 47.4 | 9.4 | 34.9 | 14.5 |
| 0 0 4 | 3.8932 | 22.82 | 2 | 96.5 | 36.7 | 83.8 | 79.7 |
| 1 0 −3 | 3.8711 | 22.96 | 2 | 41.6 | 6.8 | 30.5 | 10.5 |
| 0 1 −4 | 3.2994 | 27.00 | 2 | 58.9 | 9.6 | 51.0 | 21.4 |
| 0 2 0 | 3.2177 | 27.70 | 2 | 117.5 | 36.3 | 74.5 | 43.4 |
| 1 0 −4 | 3.2097 | 27.77 | 2 | 61.5 | 9.9 | 35.1 | 9.6 |
| −1 1 3 | 3.1792 | 28.04 | 2 | 44.2 | 5.0 | 29.5 | 6.6 |
| 0 2 1 | 3.1648 | 28.17 | 2 | 103.1 | 26.9 | 73.0 | 40.3 |
| 2 0 0 | 3.1494 | 28.31 | 2 | 199.8 | 100.0 | 115.4 | 100.0 |
| 1 2 1 | 3.0882 | 28.89 | 2 | 109.5 | 28.8 | 66.9 | 32.4 |
| 2 1 0 | 3.0679 | 29.08 | 2 | 40.3 | 3.9 | 41.1 | 12.0 |
| 2 1 1 | 3.0572 | 29.19 | 2 | 91.0 | 19.4 | 68.3 | 33.0 |
| 1 2 −1 | 3.0215 | 29.54 | 2 | 14.4 | 0.5 | 36.2 | 9.1 |
| 0 2 2 | 2.9969 | 29.79 | 2 | 109.1 | 26.8 | 62.0 | 26.2 |
| 2 0 2 | 2.9958 | 29.80 | 2 | 51.3 | 5.9 | 25.3 | 4.4 |
| 2 1 −1 | 2.9650 | 30.12 | 2 | 24.8 | 1.4 | 31.7 | 6.7 |
| 0 2 −2 | 2.9512 | 30.26 | 2 | 121.2 | 31.9 | 67.6 | 30.2 |
| 1 2 2 | 2.9504 | 30.27 | 2 | 112.6 | 27.6 | 64.2 | 27.3 |
| 1 −1 4 | 2.8803 | 31.02 | 2 | 98.3 | 19.9 | 41.2 | 10.7 |
| 1 0 5 | 2.8756 | 31.08 | 2 | 146.5 | 44.1 | 58.3 | 21.4 |
| 2 0 −2 | 2.8490 | 31.37 | 2 | 118.7 | 28.3 | 48.8 | 14.7 |
| 0 1 5 | 2.8277 | 31.62 | 2 | 81.1 | 13.0 | 23.7 | 3.4 |
| −1 1 4 | 2.7860 | 32.10 | 2 | 98.3 | 18.5 | 49.1 | 14.3 |
| 0 1 −5 | 2.7799 | 32.17 | 2 | 54.1 | 5.6 | 41.7 | 10.3 |
| 1 2 3 | 2.7404 | 32.65 | 2 | 55.6 | 5.7 | 23.2 | 3.1 |
| 1 0 −5 | 2.7151 | 32.96 | 2 | 161.8 | 47.4 | 77.9 | 34.3 |
| 0 2 −3 | 2.7086 | 33.04 | 2 | 113.2 | 23.1 | 45.9 | 11.8 |
| 2 −1 1 | 2.6234 | 34.15 | 2 | 63.2 | 6.7 | 22.0 | 2.6 |
| 0 0 6 | 2.5955 | 34.53 | 2 | 31.6 | 1.6 | 37.6 | 7.3 |
| 2 0 4 | 2.5399 | 35.31 | 2 | 75.0 | 8.8 | 62.3 | 19.3 |
| 2 2 0 | 2.5003 | 35.89 | 2 | 85.7 | 11.0 | 29.5 | 4.2 |
| 1 1 6 | 2.3769 | 37.82 | 2 | 56.5 | 4.3 | 74.9 | 24.6 |
| 2 0 −4 | 2.3664 | 37.99 | 2 | 48.3 | 3.1 | 43.3 | 8.1 |
| −1 2 3 | 2.3608 | 38.09 | 2 | 24.0 | 0.8 | 43.5 | 8.2 |
| 1 0 −6 | 2.3409 | 38.42 | 2 | 85.5 | 9.4 | 82.3 | 28.9 |
| 1 2 5 | 2.2677 | 39.71 | 2 | 81.6 | 8.0 | 26.8 | 2.9 |
| 0 0 7 | 2.2247 | 40.52 | 2 | 90.6 | 9.4 | 107.7 | 44.9 |
| 0 2 −5 | 2.2140 | 40.72 | 2 | 26.9 | 0.8 | 43.8 | 7.4 |
| 1 −2 4 | 2.2136 | 40.73 | 2 | 60.6 | 4.2 | 63.3 | 15.3 |
| 2 2 4 | 2.1786 | 41.41 | 2 | 108.3 | 12.8 | 100.1 | 37.3 |
| 1 3 1 | 2.1527 | 41.93 | 2 | 71.0 | 5.4 | 47.2 | 8.1 |
| 0 3 0 | 2.1451 | 42.09 | 2 | 116.6 | 14.4 | 115.0 | 47.8 |
| 0 3 1 | 2.1313 | 42.37 | 2 | 55.7 | 3.2 | 58.6 | 12.3 |
| 1 3 −1 | 2.1255 | 42.50 | 2 | 96.1 | 9.5 | 115.6 | 47.5 |
| 0 1 7 | 2.1169 | 42.68 | 2 | 32.9 | 1.1 | 64.1 | 14.5 |
| 3 0 1 | 2.1010 | 43.02 | 2 | 80.5 | 6.5 | 115.7 | 46.6 |
| 0 1 −7 | 2.0886 | 43.28 | 2 | 66.3 | 4.4 | 64.1 | 14.1 |
| 0 3 2 | 2.0797 | 43.48 | 2 | 60.2 | 3.6 | 51.1 | 8.9 |
| 3 1 −1 | 2.0767 | 43.55 | 2 | 39.1 | 1.5 | 40.4 | 5.5 |
| 2 −2 0 | 2.0635 | 43.84 | 2 | 28.9 | 0.8 | 53.6 | 9.7 |
| 3 0 −1 | 2.0612 | 43.89 | 2 | 123.9 | 14.8 | 119.7 | 48.1 |
| 0 3 −2 | 2.0567 | 43.99 | 2 | 50.3 | 2.4 | 57.9 | 11.2 |
| 1 0 −7 | 2.0517 | 44.10 | 2 | 79.8 | 6.1 | 59.5 | 11.8 |
| −2 2 1 | 2.0368 | 44.44 | 2 | 61.8 | 3.6 | 62.4 | 12.8 |
| 2 2 5 | 2.0245 | 44.73 | 2 | 63.3 | 3.7 | 41.6 | 5.6 |
| 2 −2 2 | 2.0113 | 45.04 | 2 | 93.9 | 8.0 | 53.0 | 9.0 |
| 3 1 −2 | 2.0036 | 45.22 | 2 | 64.6 | 3.7 | 64.9 | 13.4 |
| 3 0 −2 | 1.9914 | 45.51 | 2 | 74.9 | 5.0 | 71.9 | 16.3 |
| −2 2 2 | 1.9784 | 45.83 | 2 | 74.6 | 4.9 | 43.3 | 5.9 |
| 2 3 0 | 1.9538 | 46.44 | 2 | 62.5 | 3.3 | 51.7 | 8.1 |
| 3 0 −3 | 1.8993 | 47.85 | 2 | 53.8 | 2.3 | 53.3 | 8.2 |
| 1 0 8 | 1.8989 | 47.86 | 2 | 83.2 | 5.5 | 69.9 | 14.2 |
| 2 2 −5 | 1.8827 | 48.30 | 2 | 96.0 | 7.1 | 61.1 | 10.6 |
| 2 0 7 | 1.8822 | 48.32 | 2 | 38.8 | 1.2 | 47.3 | 6.4 |
| 0 1 8 | 1.8746 | 48.53 | 2 | 56.8 | 2.5 | 57.7 | 9.4 |
| −1 3 2 | 1.8652 | 48.78 | 2 | 37.5 | 1.1 | 46.0 | 5.9 |
| 3 −1 2 | 1.8647 | 48.80 | 2 | 83.1 | 5.2 | 75.0 | 15.7 |
| 0 3 −4 | 1.8618 | 48.88 | 2 | 46.7 | 1.6 | 53.5 | 8.0 |
| 0 1 −8 | 1.8521 | 49.15 | 2 | 105.2 | 8.2 | 97.1 | 26.1 |
| 0 2 −7 | 1.8116 | 50.33 | 2 | 70.0 | 3.5 | 93.5 | 23.3 |
| 3 0 5 | 1.8023 | 50.60 | 2 | 88.5 | 5.4 | 92.0 | 22.3 |
| 0 3 5 | 1.7849 | 51.13 | 2 | 56.6 | 2.2 | 59.3 | 9.1 |
| 2 0 −7 | 1.7582 | 51.97 | 2 | 61.7 | 2.5 | 76.8 | 14.9 |
| 2 −1 7 | 1.7456 | 52.37 | 2 | 74.9 | 3.6 | 58.7 | 8.6 |
| 1 3 −5 | 1.7371 | 52.65 | 2 | 51.2 | 1.7 | 57.6 | 8.2 |
| 3 1 6 | 1.7093 | 53.57 | 2 | 98.1 | 5.9 | 94.0 | 21.2 |
| 3 2 5 | 1.7052 | 53.71 | 2 | 102.5 | 6.4 | 73.5 | 12.9 |
| 1 3 6 | 1.6995 | 53.91 | 2 | 89.0 | 4.8 | 101.0 | 24.2 |
| 3 1 −5 | 1.6897 | 54.24 | 2 | 46.9 | 1.3 | 60.2 | 8.5 |
| 3 0 −5 | 1.6855 | 54.39 | 2 | 74.9 | 3.3 | 77.6 | 14.1 |
| 0 2 8 | 1.6818 | 54.52 | 2 | 113.1 | 7.5 | 117.0 | 32.0 |
| 3 2 −4 | 1.6798 | 54.59 | 2 | 106.4 | 6.6 | 67.0 | 10.5 |
| 0 1 −9 | 1.6619 | 55.23 | 2 | 81.0 | 3.7 | 48.9 | 5.5 |
| 3 3 −1 | 1.6445 | 55.86 | 2 | 91.9 | 4.7 | 116.5 | 30.5 |
| 0 3 −6 | 1.6361 | 56.17 | 2 | 84.3 | 3.9 | 100.0 | 22.2 |
| 1 4 0 | 1.6349 | 56.22 | 2 | 73.9 | 3.0 | 87.8 | 17.1 |
| 2 −3 0 | 1.6345 | 56.23 | 2 | 40.6 | 0.9 | 50.4 | 5.6 |
| 3 −2 0 | 1.6231 | 56.67 | 2 | 48.3 | 1.3 | 60.1 | 7.9 |
| 3 3 3 | 1.6225 | 56.69 | 2 | 52.4 | 1.5 | 68.3 | 10.2 |
| −2 3 1 | 1.6221 | 56.70 | 2 | 94.4 | 4.8 | 92.5 | 18.8 |
| 3 −2 1 | 1.6219 | 56.71 | 2 | 32.0 | 0.5 | 52.1 | 5.9 |
| 3 2 6 | 1.6137 | 57.02 | 2 | 60.7 | 2.0 | 53.5 | 6.2 |
| 1 4 2 | 1.6134 | 57.04 | 2 | 158.2 | 13.3 | 117.4 | 30.0 |
| 1 2 −8 | 1.6102 | 57.16 | 2 | 133.5 | 9.4 | 133.6 | 38.6 |
| 2 −3 2 | 1.6064 | 57.31 | 2 | 53.5 | 1.5 | 70.0 | 10.6 |
| 2 −1 8 | 1.6064 | 57.31 | 2 | 52.2 | 1.4 | 52.8 | 6.0 |
| 4 1 1 | 1.6058 | 57.33 | 2 | 108.7 | 6.2 | 92.5 | 18.4 |
| 1 1 −9 | 1.5989 | 57.60 | 2 | 58.2 | 1.8 | 50.7 | 5.5 |
| 0 4 −1 | 1.5968 | 57.69 | 2 | 87.2 | 3.9 | 54.7 | 6.4 |
| 3 0 −6 | 1.5776 | 58.45 | 2 | 93.8 | 4.4 | 108.6 | 24.7 |
| 3 −1 6 | 1.5740 | 58.60 | 2 | 60.6 | 1.8 | 55.6 | 6.4 |
| 4 1 3 | 1.5653 | 58.96 | 2 | 70.1 | 2.4 | 51.0 | 5.4 |
| 0 0 10 | 1.5573 | 59.29 | 2 | 92.4 | 4.2 | 67.4 | 9.3 |
| −1 3 6 | 1.5429 | 59.90 | 2 | 115.6 | 6.3 | 116.8 | 27.5 |
| 4 2 1 | 1.5387 | 60.08 | 2 | 116.4 | 6.4 | 92.3 | 17.1 |
| 2 −2 7 | 1.5387 | 60.08 | 2 | 48.4 | 1.1 | 67.8 | 9.2 |
| 1 0 10 | 1.5379 | 60.12 | 2 | 80.2 | 3.0 | 67.0 | 9.0 |
| 4 2 0 | 1.5340 | 60.29 | 2 | 52.8 | 1.3 | 55.0 | 6.0 |
| −3 2 3 | 1.5297 | 60.47 | 2 | 74.5 | 2.6 | 56.2 | 6.3 |
| 3 2 7 | 1.5209 | 60.86 | 2 | 36.8 | 0.6 | 72.5 | 10.3 |
| 2 −3 4 | 1.5185 | 60.97 | 2 | 88.6 | 3.6 | 75.4 | 11.1 |
| 4 2 −1 | 1.5147 | 61.13 | 2 | 83.6 | 3.2 | 75.9 | 11.3 |
| 3 1 8 | 1.4940 | 62.07 | 2 | 81.7 | 2.9 | 71.4 | 9.7 |
| −3 1 6 | 1.4884 | 62.33 | 2 | 59.9 | 1.6 | 53.8 | 5.5 |
| 3 0 8 | 1.4818 | 62.64 | 2 | 92.4 | 3.7 | 94.7 | 16.9 |
| 1 3 8 | 1.4806 | 62.70 | 2 | 61.0 | 1.6 | 53.1 | 5.3 |
| 4 1 5 | 1.4721 | 63.10 | 2 | 66.8 | 1.9 | 73.7 | 10.1 |
| 2 4 −3 | 1.4689 | 63.25 | 2 | 114.6 | 5.5 | 52.1 | 5.0 |
| 3 3 6 | 1.4524 | 64.06 | 2 | 69.2 | 2.0 | 67.1 | 8.2 |
| −4 1 1 | 1.4518 | 64.09 | 2 | 72.6 | 2.2 | 60.6 | 6.7 |
| 2 3 −7 | 1.4231 | 65.54 | 2 | 48.5 | 0.9 | 58.8 | 6.1 |
| 0 0 11 | 1.4157 | 65.93 | 2 | 32.1 | 0.4 | 62.9 | 6.9 |
| 1 3 −8 | 1.4134 | 66.05 | 2 | 96.5 | 3.6 | 101.4 | 18.0 |
| 1 4 6 | 1.4096 | 66.25 | 2 | 69.8 | 1.9 | 109.5 | 20.9 |
| 4 3 0 | 1.4027 | 66.62 | 2 | 71.2 | 1.9 | 86.6 | 12.9 |
| 4 3 2 | 1.3998 | 66.78 | 2 | 38.9 | 0.6 | 60.2 | 6.2 |
| 3 −1 8 | 1.3987 | 66.83 | 2 | 56.4 | 1.2 | 60.9 | 6.4 |
| 2 −3 6 | 1.3963 | 66.96 | 2 | 89.7 | 3.0 | 91.4 | 14.3 |
| 1 −4 4 | 1.3921 | 67.19 | 2 | 67.8 | 1.7 | 80.2 | 11.0 |
| 3 0 9 | 1.3853 | 67.57 | 2 | 49.1 | 0.9 | 71.5 | 8.7 |
| 3 −3 1 | 1.3744 | 68.18 | 2 | 95.8 | 3.3 | 114.8 | 22.1 |
| −3 3 1 | 1.3664 | 68.63 | 2 | 80.9 | 2.3 | 74.8 | 9.3 |
| 4 3 −2 | 1.3619 | 68.89 | 2 | 76.5 | 2.1 | 79.4 | 10.4 |
| 4 1 7 | 1.3511 | 69.52 | 2 | 46.2 | 0.7 | 70.7 | 8.1 |
| −3 3 2 | 1.3470 | 69.76 | 2 | 71.3 | 1.7 | 93.1 | 14.1 |
| 1 4 7 | 1.3439 | 69.94 | 2 | 82.5 | 2.3 | 106.6 | 18.4 |

### Limits

As a test, six supercells were drawn from the harmonic phonons' own distribution of displacements, with zero-point motion. This is the rms force that the harmonic constants miss in them, as a share of the whole, at the first of 100, 300 and 600 K where it passes 40%. The test's supercell is smaller than the phonons', and has harmonic constants of its own. A large share need not shift an element's mean frequency much.

| T (K) | All atoms of S9 | O | P | Ca | Sc |
| --- | --- | --- | --- | --- | --- |
| 600 | 31% | 33% | 24% | 45% | 32% |

Texture, absorption, anomalous scattering and diffuse scattering are left out. With the force constants interpolated between the supercell's own wave vectors, S9 has imaginary modes down to 0.42i THz, which are left out of any sum that meets them. At q = (1/2, 3/8, 0) in the conventional cell's reciprocal axes, interpolation gives 0.42i THz, and a supercell that holds that wave vector gives 0.34i THz. So the structure may distort when cold, and values that hang on the lowest modes are unsure. For Ca in S9 45% of the rms force isn't harmonic at 600 K, so that element's motion is rough from there. No separate long-range electric term is added to the phonons, so the splitting of longitudinal from transverse optical modes is missing at Γ and rough near it.

## Local structure and the atoms' vibrations of polymorph S9

The phonons here are calculated in the learned interatomic potential that was used for the structure search.

Total scattering and X-ray absorption fine structure see distances between atoms, blurred by vibration. Neighbours tend to move together, so the blur is less than their separate motions would give. For two atoms joined by the unit vector d, the mean square relative displacement is σ² = d·U₁·d + d·U₂·d − 2⟨(d·u₁)(d·u₂)⟩, where U is an atom's own mean square displacement and the last term is summed over all the phonons with their phases.

### Polymorph S9

The phonons are the learned potential's, from a supercell of 3150 atoms and a mesh of 10×10×4 wave vectors. Distances are those of its static structure, with no thermal expansion.

#### Near contacts

Each row is a set of contacts that symmetry makes equal, in the first shell of its two elements. Two elements are listed if their shortest distance is within 1.25 times the larger of their nearest-neighbour distances. A shell ends at the widest gap in their distances that begins within 1.35 times the shortest. σ² is in Å². The last column is the share of the two atoms' separate motion at 300 K that their moving together removes.

| Pair | Length (Å) | In the primitive cell | σ² at 20 K | σ² at 100 K | σ² at 200 K | σ² at 300 K | σ² at 450 K | σ² at 600 K | Correlation |
| --- | --- | --- | --- | --- | --- | --- | --- | --- | --- |
| P–O | 1.508 | 1 | 0.0014 | 0.0014 | 0.0014 | 0.0015 | 0.0015 | 0.0017 | 85% |
| P–O | 1.509 | 1 | 0.0014 | 0.0014 | 0.0014 | 0.0014 | 0.0015 | 0.0017 | 86% |
| P–O | 1.509 | 1 | 0.0014 | 0.0014 | 0.0014 | 0.0015 | 0.0016 | 0.0017 | 85% |
| P–O | 1.512 | 1 | 0.0014 | 0.0014 | 0.0014 | 0.0015 | 0.0015 | 0.0017 | 86% |
| P–O | 1.518 | 1 | 0.0015 | 0.0015 | 0.0015 | 0.0015 | 0.0016 | 0.0017 | 91% |
| P–O | 1.520 | 1 | 0.0015 | 0.0015 | 0.0015 | 0.0015 | 0.0016 | 0.0017 | 87% |
| P–O | 1.523 | 1 | 0.0015 | 0.0015 | 0.0015 | 0.0015 | 0.0016 | 0.0018 | 82% |
| P–O | 1.523 | 1 | 0.0015 | 0.0015 | 0.0015 | 0.0015 | 0.0016 | 0.0018 | 95% |
| P–O | 1.524 | 1 | 0.0015 | 0.0015 | 0.0015 | 0.0015 | 0.0016 | 0.0018 | 86% |
| P–O | 1.525 | 1 | 0.0015 | 0.0015 | 0.0015 | 0.0016 | 0.0017 | 0.0019 | 84% |
| P–O | 1.526 | 1 | 0.0015 | 0.0015 | 0.0015 | 0.0015 | 0.0016 | 0.0018 | 86% |
| P–O | 1.526 | 1 | 0.0015 | 0.0015 | 0.0015 | 0.0015 | 0.0016 | 0.0018 | 83% |
| P–O | 1.528 | 1 | 0.0015 | 0.0015 | 0.0015 | 0.0016 | 0.0017 | 0.0018 | 87% |
| P–O | 1.529 | 1 | 0.0015 | 0.0015 | 0.0015 | 0.0015 | 0.0016 | 0.0018 | 89% |
| P–O | 1.532 | 1 | 0.0015 | 0.0015 | 0.0015 | 0.0016 | 0.0017 | 0.0018 | 89% |
| P–O | 1.534 | 1 | 0.0015 | 0.0015 | 0.0015 | 0.0016 | 0.0017 | 0.0019 | 85% |
| P–O | 1.534 | 1 | 0.0015 | 0.0016 | 0.0016 | 0.0016 | 0.0017 | 0.0019 | 90% |
| P–O | 1.535 | 1 | 0.0015 | 0.0015 | 0.0015 | 0.0016 | 0.0017 | 0.0019 | 84% |
| P–O | 1.537 | 1 | 0.0015 | 0.0015 | 0.0016 | 0.0016 | 0.0017 | 0.0019 | 83% |
| P–O | 1.537 | 1 | 0.0015 | 0.0015 | 0.0016 | 0.0016 | 0.0017 | 0.0019 | 96% |
| P–O | 1.538 | 1 | 0.0016 | 0.0016 | 0.0016 | 0.0017 | 0.0019 | 0.0021 | 89% |
| P–O | 1.541 | 1 | 0.0016 | 0.0016 | 0.0016 | 0.0016 | 0.0018 | 0.0020 | 83% |
| P–O | 1.542 | 1 | 0.0016 | 0.0016 | 0.0016 | 0.0016 | 0.0017 | 0.0019 | 84% |
| P–O | 1.546 | 1 | 0.0016 | 0.0016 | 0.0016 | 0.0017 | 0.0019 | 0.0021 | 90% |
| P–O | 1.552 | 1 | 0.0016 | 0.0016 | 0.0016 | 0.0017 | 0.0018 | 0.0021 | 83% |
| P–O | 1.553 | 1 | 0.0016 | 0.0016 | 0.0016 | 0.0017 | 0.0018 | 0.0020 | 85% |
| P–O | 1.555 | 1 | 0.0016 | 0.0016 | 0.0017 | 0.0017 | 0.0018 | 0.0021 | 85% |
| P–O | 1.555 | 1 | 0.0016 | 0.0016 | 0.0017 | 0.0017 | 0.0018 | 0.0021 | 90% |
| P–O | 1.564 | 1 | 0.0017 | 0.0017 | 0.0017 | 0.0017 | 0.0019 | 0.0021 | 82% |
| P–O | 1.564 | 1 | 0.0017 | 0.0017 | 0.0018 | 0.0018 | 0.0020 | 0.0023 | 85% |
| P–O | 1.574 | 1 | 0.0017 | 0.0017 | 0.0018 | 0.0018 | 0.0020 | 0.0023 | 83% |
| P–O | 1.574 | 1 | 0.0017 | 0.0017 | 0.0017 | 0.0018 | 0.0020 | 0.0022 | 81% |
| Ca–O | 2.208 | 1 | 0.0031 | 0.0033 | 0.0039 | 0.0049 | 0.0065 | 0.0082 | 93% |
| Ca–O | 2.221 | 1 | 0.0032 | 0.0034 | 0.0040 | 0.0049 | 0.0066 | 0.0083 | 86% |
| Ca–O | 2.247 | 1 | 0.0033 | 0.0034 | 0.0041 | 0.0051 | 0.0068 | 0.0087 | 69% |
| Ca–O | 2.247 | 1 | 0.0035 | 0.0036 | 0.0043 | 0.0052 | 0.0070 | 0.0089 | 82% |
| Ca–O | 2.275 | 1 | 0.0034 | 0.0035 | 0.0041 | 0.0051 | 0.0069 | 0.0087 | 62% |
| Ca–O | 2.277 | 1 | 0.0036 | 0.0040 | 0.0052 | 0.0067 | 0.0092 | 0.0119 | 81% |
| Ca–O | 2.280 | 1 | 0.0033 | 0.0035 | 0.0042 | 0.0052 | 0.0070 | 0.0089 | 57% |
| Ca–O | 2.287 | 1 | 0.0036 | 0.0039 | 0.0050 | 0.0065 | 0.0089 | 0.0115 | 70% |
| Ca–O | 2.312 | 1 | 0.0039 | 0.0043 | 0.0055 | 0.0071 | 0.0099 | 0.0128 | 60% |
| Ca–O | 2.312 | 1 | 0.0037 | 0.0041 | 0.0053 | 0.0068 | 0.0094 | 0.0122 | 58% |
| Ca–O | 2.323 | 1 | 0.0040 | 0.0044 | 0.0055 | 0.0070 | 0.0096 | 0.0124 | 68% |
| Ca–O | 2.332 | 1 | 0.0041 | 0.0043 | 0.0053 | 0.0067 | 0.0092 | 0.0118 | 64% |
| Ca–O | 2.335 | 1 | 0.0040 | 0.0043 | 0.0055 | 0.0070 | 0.0097 | 0.0125 | 68% |
| Ca–O | 2.338 | 1 | 0.0039 | 0.0043 | 0.0055 | 0.0072 | 0.0099 | 0.0128 | 61% |
| Ca–O | 2.339 | 1 | 0.0039 | 0.0041 | 0.0051 | 0.0064 | 0.0088 | 0.0112 | 57% |
| Ca–O | 2.345 | 1 | 0.0039 | 0.0041 | 0.0053 | 0.0068 | 0.0093 | 0.0120 | 54% |
| Ca–O | 2.351 | 1 | 0.0040 | 0.0043 | 0.0055 | 0.0072 | 0.0099 | 0.0127 | 55% |
| Ca–O | 2.363 | 1 | 0.0044 | 0.0050 | 0.0067 | 0.0088 | 0.0123 | 0.0159 | 81% |
| Ca–O | 2.364 | 1 | 0.0045 | 0.0052 | 0.0071 | 0.0094 | 0.0133 | 0.0173 | 90% |
| Ca–O | 2.366 | 1 | 0.0042 | 0.0045 | 0.0057 | 0.0074 | 0.0102 | 0.0131 | 63% |
| Ca–O | 2.389 | 1 | 0.0046 | 0.0049 | 0.0062 | 0.0080 | 0.0111 | 0.0144 | 58% |
| Ca–O | 2.404 | 1 | 0.0044 | 0.0048 | 0.0062 | 0.0082 | 0.0114 | 0.0147 | 53% |
| Ca–O | 2.408 | 1 | 0.0046 | 0.0052 | 0.0071 | 0.0094 | 0.0132 | 0.0171 | 43% |
| Ca–O | 2.415 | 1 | 0.0047 | 0.0052 | 0.0067 | 0.0088 | 0.0123 | 0.0160 | 50% |
| Ca–O | 2.418 | 1 | 0.0047 | 0.0054 | 0.0072 | 0.0096 | 0.0134 | 0.0175 | 42% |
| Ca–O | 2.434 | 1 | 0.0056 | 0.0070 | 0.0104 | 0.0143 | 0.0206 | 0.0270 | 67% |
| Ca–O | 2.435 | 1 | 0.0049 | 0.0057 | 0.0079 | 0.0106 | 0.0150 | 0.0195 | 48% |
| Ca–O | 2.462 | 1 | 0.0048 | 0.0053 | 0.0069 | 0.0091 | 0.0127 | 0.0166 | 42% |
| Ca–O | 2.486 | 1 | 0.0052 | 0.0060 | 0.0084 | 0.0113 | 0.0160 | 0.0209 | 72% |
| Ca–O | 2.492 | 1 | 0.0054 | 0.0061 | 0.0084 | 0.0113 | 0.0160 | 0.0208 | 32% |
| Ca–O | 2.511 | 1 | 0.0050 | 0.0058 | 0.0079 | 0.0106 | 0.0150 | 0.0196 | 47% |
| Ca–O | 2.572 | 1 | 0.0105 | 0.0267 | 0.0496 | 0.0731 | 0.1087 | 0.1445 | 27% |
| Ca–O | 2.579 | 1 | 0.0075 | 0.0115 | 0.0191 | 0.0273 | 0.0401 | 0.0530 | 6% |
| Ca–O | 2.643 | 1 | 0.0062 | 0.0089 | 0.0142 | 0.0201 | 0.0293 | 0.0387 | 1% |
| Ca–O | 2.706 | 1 | 0.0107 | 0.0218 | 0.0395 | 0.0580 | 0.0861 | 0.1143 | −15% |
| Ca–O | 2.743 | 1 | 0.0088 | 0.0175 | 0.0313 | 0.0458 | 0.0678 | 0.0900 | −19% |
| Ca–O | 2.758 | 1 | 0.0068 | 0.0088 | 0.0137 | 0.0192 | 0.0279 | 0.0367 | 1% |
| Ca–O | 2.766 | 1 | 0.0078 | 0.0114 | 0.0188 | 0.0269 | 0.0394 | 0.0521 | −7% |
| Sc–O | 2.001 | 1 | 0.0024 | 0.0025 | 0.0027 | 0.0032 | 0.0041 | 0.0050 | 70% |
| Sc–O | 2.039 | 1 | 0.0024 | 0.0025 | 0.0029 | 0.0034 | 0.0044 | 0.0055 | 68% |
| Sc–O | 2.044 | 1 | 0.0027 | 0.0029 | 0.0034 | 0.0041 | 0.0054 | 0.0069 | 70% |
| Sc–O | 2.045 | 1 | 0.0025 | 0.0026 | 0.0029 | 0.0034 | 0.0044 | 0.0055 | 61% |
| Sc–O | 2.054 | 1 | 0.0027 | 0.0029 | 0.0033 | 0.0041 | 0.0053 | 0.0067 | 63% |
| Sc–O | 2.054 | 1 | 0.0026 | 0.0027 | 0.0031 | 0.0038 | 0.0049 | 0.0062 | 64% |
| Sc–O | 2.056 | 1 | 0.0027 | 0.0028 | 0.0032 | 0.0038 | 0.0049 | 0.0062 | 62% |
| Sc–O | 2.062 | 1 | 0.0027 | 0.0028 | 0.0032 | 0.0038 | 0.0050 | 0.0062 | 59% |
| Sc–O | 2.062 | 1 | 0.0030 | 0.0032 | 0.0039 | 0.0048 | 0.0065 | 0.0083 | 58% |
| Sc–O | 2.071 | 1 | 0.0027 | 0.0029 | 0.0034 | 0.0041 | 0.0054 | 0.0069 | 57% |
| Sc–O | 2.072 | 1 | 0.0029 | 0.0030 | 0.0035 | 0.0043 | 0.0057 | 0.0071 | 59% |
| Sc–O | 2.077 | 1 | 0.0028 | 0.0029 | 0.0033 | 0.0039 | 0.0051 | 0.0064 | 57% |
| Sc–O | 2.077 | 1 | 0.0029 | 0.0030 | 0.0035 | 0.0043 | 0.0056 | 0.0071 | 69% |
| Sc–O | 2.089 | 1 | 0.0029 | 0.0032 | 0.0039 | 0.0048 | 0.0064 | 0.0081 | 56% |
| Sc–O | 2.114 | 1 | 0.0030 | 0.0031 | 0.0036 | 0.0044 | 0.0058 | 0.0073 | 53% |
| Sc–O | 2.116 | 1 | 0.0029 | 0.0030 | 0.0036 | 0.0043 | 0.0058 | 0.0073 | 60% |
| Sc–O | 2.117 | 1 | 0.0030 | 0.0032 | 0.0038 | 0.0048 | 0.0064 | 0.0081 | 63% |
| Sc–O | 2.123 | 1 | 0.0032 | 0.0033 | 0.0040 | 0.0049 | 0.0065 | 0.0082 | 51% |
| Sc–O | 2.158 | 1 | 0.0035 | 0.0037 | 0.0044 | 0.0056 | 0.0075 | 0.0096 | 58% |
| Sc–O | 2.161 | 1 | 0.0033 | 0.0037 | 0.0046 | 0.0058 | 0.0079 | 0.0101 | 45% |
| Sc–O | 2.180 | 1 | 0.0035 | 0.0037 | 0.0047 | 0.0060 | 0.0083 | 0.0106 | 53% |
| Sc–O | 2.219 | 1 | 0.0037 | 0.0039 | 0.0049 | 0.0062 | 0.0085 | 0.0109 | 44% |
| Sc–O | 2.236 | 1 | 0.0038 | 0.0040 | 0.0050 | 0.0064 | 0.0088 | 0.0113 | 41% |
| Sc–O | 2.245 | 1 | 0.0040 | 0.0045 | 0.0059 | 0.0077 | 0.0107 | 0.0138 | 45% |

Where a shell is narrow, a measurement sees its thermal σ² and the static variance of its lengths added together. By kind, and split at any gap of over 0.2 Å, these are:

| Pair | Contacts in the primitive cell | Mean length (Å) | Static variance (Å²) | Thermal σ² at 20 K (Å²) | At 300 K | Range of lengths (Å) | Range of σ² at 300 K |
| --- | --- | --- | --- | --- | --- | --- | --- |
| P–O | 32 | 1.536 | 0.0003 | 0.0015 | 0.0016 | 1.508 to 1.574 | 0.0014 to 0.0018 |
| Ca–O | 38 | 2.414 | 0.0222 | 0.0049 | 0.0135 | 2.208 to 2.766 | 0.0049 to 0.0731 |
| Sc–O | 24 | 2.103 | 0.0042 | 0.0030 | 0.0047 | 2.001 to 2.245 | 0.0032 to 0.0077 |

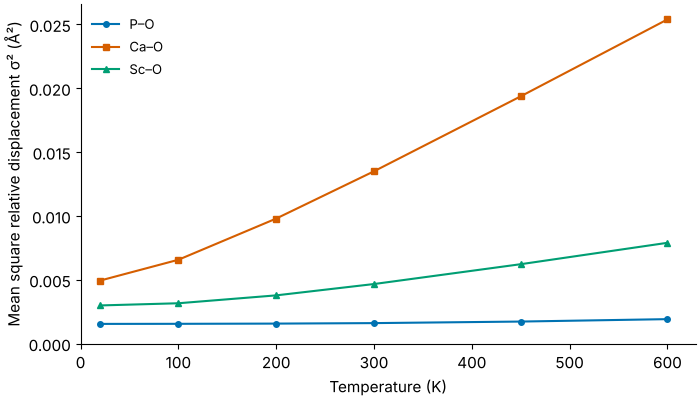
The mean σ² of each kind of near contact in S9. A stiff bond has a small value that rises slowly.

#### Pair distribution

Every pair within 13.5 Å adds a Gaussian of variance σ² at its distance. With ρᵢⱼ(r) the pairs of two elements per Å and per atom, each counted from both of its atoms, ρ the atoms per Å³ and w an element's weight, G(r) = Σ wᵢ·wⱼ·ρᵢⱼ(r)/(⟨w⟩²·r) − 4πr·ρ. Here ρ = 1/12.819. For X-rays w is taken as the atomic number, and for neutrons it is the natural element's scattering length in pymatgen's table. At 300 K, in 1/Å²:

| r (Å) | X-rays | neutrons |
| --- | --- | --- |
| 1.20 | −1.18 | −1.18 |
| 1.30 | −1.27 | −1.27 |
| 1.40 | −1.33 | −1.33 |
| 1.50 | 3.65 | 3.15 |
| 1.60 | 0.61 | 0.39 |
| 1.70 | −1.66 | −1.66 |
| 1.80 | −1.76 | −1.76 |
| 1.90 | −1.73 | −1.65 |
| 2.00 | −0.31 | 0.57 |
| 2.10 | 0.62 | 1.91 |
| 2.20 | 0.04 | 0.20 |
| 2.30 | 0.27 | −0.33 |
| 2.40 | 0.34 | 0.34 |
| 2.50 | 0.53 | 1.88 |
| 2.60 | −0.99 | −0.29 |
| 2.70 | −1.83 | −1.62 |
| 2.80 | −1.60 | −1.13 |
| 2.90 | −0.98 | −0.54 |
| 3.00 | −0.58 | −0.41 |
| 3.10 | −0.85 | −0.60 |
| 3.20 | −0.55 | −0.44 |
| 3.30 | 1.50 | 0.65 |
| 3.40 | 3.07 | 1.35 |
| 3.50 | 2.20 | 0.79 |
| 3.60 | 0.82 | 0.05 |
| 3.70 | 0.15 | −0.22 |
| 3.80 | 0.08 | −0.24 |
| 3.90 | −0.01 | −0.37 |
| 4.00 | −0.07 | −0.36 |
| 4.10 | 0.31 | 0.16 |
| 4.20 | 0.50 | 0.48 |
| 4.30 | 0.56 | 0.70 |
| 4.40 | 0.67 | 1.10 |
| 4.50 | 0.42 | 0.89 |
| 4.60 | −0.46 | −0.21 |
| 4.70 | −1.06 | −0.91 |
| 4.80 | −1.16 | −0.98 |
| 4.90 | −1.04 | −0.67 |
| 5.00 | −0.74 | −0.19 |
| 5.10 | −0.16 | 0.38 |
| 5.20 | 0.43 | 0.77 |
| 5.30 | 0.41 | 0.64 |
| 5.40 | −0.12 | 0.18 |
| 5.50 | −0.48 | −0.22 |
| 5.60 | −0.70 | −0.60 |
| 5.70 | −0.86 | −0.89 |
| 5.80 | −0.89 | −1.01 |
| 5.90 | −1.06 | −1.31 |
| 6.00 | −1.09 | −1.61 |
| 6.10 | −0.69 | −1.49 |
| 6.20 | −0.14 | −1.07 |
| 6.30 | 0.49 | −0.31 |
| 6.40 | 1.55 | 0.98 |
| 6.50 | 2.14 | 1.72 |
| 6.60 | 1.73 | 1.46 |
| 6.70 | 1.06 | 1.02 |
| 6.80 | 1.20 | 1.34 |
| 6.90 | 1.60 | 1.92 |
| 7.00 | 1.35 | 1.89 |
| 7.10 | 0.46 | 1.03 |
| 7.20 | −0.50 | 0.01 |
| 7.30 | −1.08 | −0.56 |
| 7.40 | −0.99 | −0.52 |
| 7.50 | −0.55 | −0.27 |
| 7.60 | −0.33 | −0.25 |
| 7.70 | −0.60 | −0.44 |
| 7.80 | −0.85 | −0.57 |
| 7.90 | −0.94 | −0.72 |
| 8.00 | −0.98 | −0.88 |

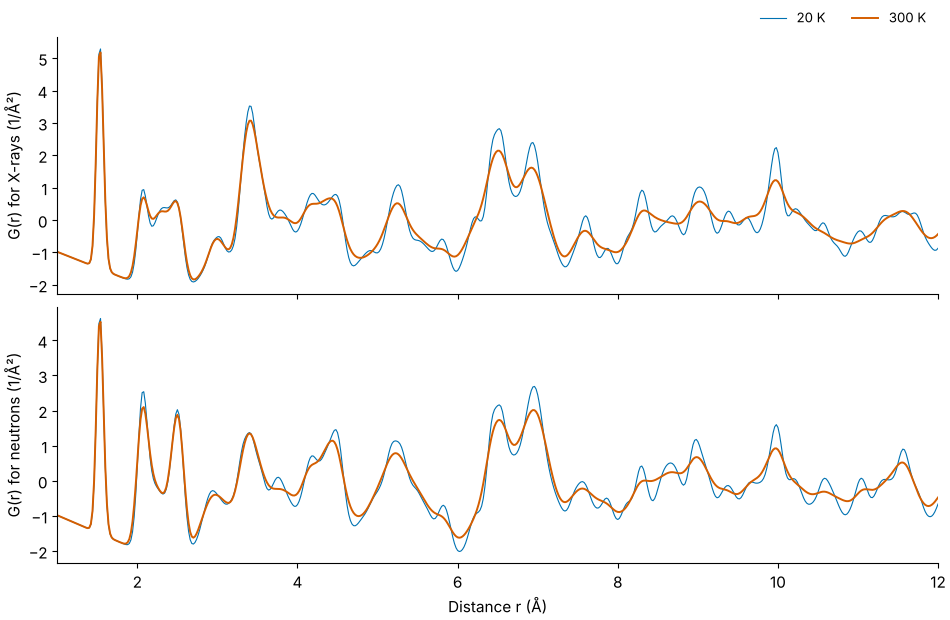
The reduced pair distribution function of S9 at 20 and 300 K, weighted for X-rays and for neutrons. The peaks' widths come from harmonic vibration alone, with no instrument's blur.

#### Kinetic energies and isotopes

An atom's kinetic energy K is half of its share of every mode's energy, and its mean force constant is its mass times its mean square angular frequency. K exceeds the classical 3kT/2 by an amount that, when hot, goes as the force constant over the mass, so among one element's sites the stiffest draws the heavy isotopes most. Modes too soft to count elsewhere are given their classical energy here. For a nominal isotope one unit heavier than the element's mean mass m, whether or not it has one, ln β = (K/kT − 3/2)/(m + 1), to first order in the mass. For the first site below at 300 K that is (61.598/25.852 − 1.5)/(16.00 + 1) = 51.93×10⁻³. Between two phases at equilibrium the difference of their 1000 ln β is the vibrational part of the fractionation, per thousand. In the heaviest elements the nucleus's size matters more.

| Element | Atoms | Nearest neighbour (Å) | K at 20 K (meV) | K at 300 K | K at 600 K | Force constant (N/m) | 1000 ln β at 300 K | At 600 K |
| --- | --- | --- | --- | --- | --- | --- | --- | --- |
| O | 1 | 1.526 | 48.820 | 61.598 | 91.030 | 369 | 51.93 | 15.33 |
| O | 1 | 1.523 | 47.076 | 60.844 | 90.712 | 362 | 50.21 | 14.97 |
| O | 1 | 1.541 | 46.765 | 59.967 | 89.969 | 338 | 48.22 | 14.12 |
| O | 1 | 1.524 | 47.373 | 60.940 | 90.685 | 360 | 50.43 | 14.94 |
| O | 1 | 1.537 | 49.004 | 61.277 | 90.777 | 361 | 51.20 | 15.04 |
| O | 1 | 1.574 | 48.410 | 60.120 | 89.793 | 329 | 48.56 | 13.92 |
| O | 1 | 1.564 | 48.521 | 60.187 | 89.854 | 331 | 48.72 | 13.99 |
| O | 1 | 1.526 | 50.385 | 62.605 | 91.687 | 388 | 54.22 | 16.08 |
| O | 1 | 1.520 | 47.984 | 60.892 | 90.628 | 358 | 50.32 | 14.87 |
| O | 1 | 1.542 | 47.960 | 60.641 | 90.331 | 348 | 49.75 | 14.54 |
| O | 1 | 1.574 | 47.637 | 59.556 | 89.446 | 320 | 47.28 | 13.53 |
| O | 1 | 1.553 | 47.615 | 59.944 | 89.791 | 331 | 48.16 | 13.92 |
| O | 1 | 1.509 | 48.731 | 61.705 | 91.243 | 377 | 52.17 | 15.57 |
| O | 1 | 1.523 | 49.418 | 61.969 | 91.253 | 375 | 52.77 | 15.58 |
| O | 1 | 1.528 | 47.299 | 60.477 | 90.340 | 350 | 49.38 | 14.54 |
| O | 1 | 1.555 | 46.365 | 59.570 | 89.628 | 327 | 47.31 | 13.74 |
| O | 1 | 1.525 | 48.539 | 61.544 | 91.078 | 371 | 51.81 | 15.38 |
| O | 1 | 1.508 | 48.211 | 62.067 | 91.610 | 390 | 53.00 | 15.99 |
| O | 1 | 1.538 | 46.640 | 60.430 | 90.308 | 348 | 49.27 | 14.51 |
| O | 1 | 1.564 | 47.510 | 59.629 | 89.538 | 323 | 47.45 | 13.63 |
| O | 1 | 1.535 | 48.982 | 61.550 | 90.997 | 368 | 51.82 | 15.29 |
| O | 1 | 1.552 | 48.936 | 61.084 | 90.522 | 351 | 50.76 | 14.75 |
| O | 1 | 1.509 | 45.982 | 61.254 | 91.201 | 380 | 51.15 | 15.52 |
| O | 1 | 1.529 | 48.746 | 61.544 | 90.978 | 367 | 51.80 | 15.27 |
| O | 1 | 1.537 | 45.523 | 59.389 | 89.634 | 329 | 46.90 | 13.74 |
| O | 1 | 1.555 | 47.465 | 60.143 | 89.953 | 336 | 48.62 | 14.10 |
| O | 1 | 1.546 | 45.715 | 59.890 | 89.987 | 339 | 48.04 | 14.14 |
| O | 1 | 1.518 | 48.197 | 61.189 | 90.826 | 364 | 51.00 | 15.10 |
| O | 1 | 1.512 | 48.980 | 61.697 | 91.184 | 375 | 52.15 | 15.51 |
| O | 1 | 1.532 | 48.530 | 61.441 | 90.865 | 363 | 51.57 | 15.14 |
| O | 1 | 1.534 | 49.341 | 61.618 | 90.963 | 366 | 51.97 | 15.25 |
| O | 1 | 1.534 | 46.531 | 59.993 | 90.008 | 340 | 48.28 | 14.17 |
| P | 1 | 1.509 | 61.483 | 71.522 | 97.418 | 1067 | 39.61 | 12.01 |
| P | 1 | 1.520 | 60.800 | 71.066 | 97.094 | 1047 | 39.06 | 11.82 |
| P | 1 | 1.523 | 61.307 | 71.350 | 97.254 | 1055 | 39.41 | 11.92 |
| P | 1 | 1.523 | 60.934 | 71.286 | 97.240 | 1055 | 39.33 | 11.91 |
| P | 1 | 1.512 | 61.784 | 71.725 | 97.539 | 1073 | 39.86 | 12.09 |
| P | 1 | 1.525 | 60.971 | 71.078 | 97.045 | 1043 | 39.08 | 11.79 |
| P | 1 | 1.508 | 61.173 | 71.320 | 97.259 | 1057 | 39.37 | 11.92 |
| P | 1 | 1.509 | 62.037 | 72.034 | 97.754 | 1086 | 40.23 | 12.22 |
| Ca | 1 | 2.247 | 22.129 | 43.523 | 80.011 | 158 | 4.47 | 1.16 |
| Ca | 1 | 2.221 | 19.541 | 42.728 | 79.603 | 132 | 3.72 | 0.96 |
| Ca | 1 | 2.323 | 21.482 | 43.463 | 79.984 | 156 | 4.41 | 1.14 |
| Ca | 1 | 2.275 | 19.733 | 43.052 | 79.774 | 143 | 4.03 | 1.04 |
| Ca | 1 | 2.247 | 16.362 | 41.965 | 79.212 | 107 | 3.00 | 0.78 |
| Ca | 1 | 2.208 | 21.589 | 43.370 | 79.933 | 153 | 4.32 | 1.12 |
| Sc | 1 | 2.044 | 28.819 | 46.718 | 81.747 | 305 | 6.68 | 1.76 |
| Sc | 1 | 2.054 | 26.502 | 45.611 | 81.151 | 261 | 5.75 | 1.51 |
| Sc | 1 | 2.062 | 26.699 | 45.718 | 81.209 | 266 | 5.84 | 1.54 |
| Sc | 1 | 2.001 | 29.216 | 46.982 | 81.898 | 316 | 6.91 | 1.83 |

### Limits

As a test, six supercells were drawn from the harmonic phonons' own distribution of displacements, with zero-point motion. This is the rms force that the harmonic constants miss in them, as a share of the whole, at the first of 100, 300 and 600 K where it passes 40%. The test's supercell is smaller than the phonons', and has harmonic constants of its own. A large share need not shift an element's mean frequency much.

| T (K) | All atoms of S9 | O | P | Ca | Sc |
| --- | --- | --- | --- | --- | --- |
| 600 | 31% | 33% | 24% | 45% | 32% |

The motion is harmonic, so the peaks are symmetric. These values have no error bar of their own. With the force constants interpolated between the supercell's own wave vectors, S9 has imaginary modes down to 0.42i THz, which are left out of any sum that meets them. At q = (1/2, 3/8, 0) in the conventional cell's reciprocal axes, interpolation gives 0.42i THz, and a supercell that holds that wave vector gives 0.34i THz. So the structure may distort when cold, and values that hang on the lowest modes are unsure. For Ca in S9 45% of the rms force isn't harmonic at 600 K, so that element's motion is rough from there. No separate long-range electric term is added to the phonons, so the splitting of longitudinal from transverse optical modes is missing at Γ and rough near it. The Ca–O shell has no clear end, as the next distance after 2.766 Å is 2.898 Å.

## Optical properties of Ca3Sc2P4O16 in polymorph S9

It is one ordered structure, in space group P1.

#### Set-up

The cell has 50 atoms, and these vectors in Å, which fix the axes x, y and z and all fractional coordinates: a₁ = (6.4262, 0.0057, -0.0068); a₂ = (1.2392, 6.4299, 0.0016); a₃ = (1.2727, 0.4005, 15.4810). The ground state is that of r²SCAN+rVV10 in VASP, at 600 eV on a 3×3×1 mesh, with 336 valence electrons.

```
       N       E                     dE             d eps       ncg     rms          rms(c)
DAV:   1    -0.538389535825E+03   -0.53839E+03   -0.10199E+01  3656   0.192E+01    0.333E+00
DAV:   2    -0.538354247829E+03    0.35288E-01   -0.10050E+00  4032   0.680E+00    0.271E+00
DAV:   3    -0.538347265913E+03    0.69819E-02   -0.14711E-01  4264   0.200E+00    0.218E+00
DAV:   4    -0.538346674382E+03    0.59153E-03   -0.31587E-02  4048   0.111E+00    0.254E-01
DAV:   5    -0.538345977156E+03    0.69723E-03   -0.96941E-03  4016   0.555E-01    0.157E-01
DAV:   6    -0.538346028590E+03   -0.51434E-04   -0.46341E-03  4024   0.366E-01    0.107E-01
DAV:   7    -0.538345923650E+03    0.10494E-03   -0.52914E-04  3624   0.152E-01    0.538E-02
DAV:   8    -0.538345921395E+03    0.22553E-05   -0.46447E-04  3528   0.112E-01    0.253E-02
DAV:   9    -0.538345909095E+03    0.12300E-04   -0.51466E-05  2216   0.549E-02
   1 F= -.53834591E+03 E0= -.53834591E+03  d E =-.888567E-15
```

Its density was then held while many empty bands were found on other meshes. ε₂ is the sum of the squared dipoles of all the vertical transitions at each energy, broadened by Gaussians of 0.1 eV, since tetrahedra need too much memory in so large a cell. This treats electrons and holes as independent, so it has no excitons, no local fields and no transitions that need a phonon. These are the optical run's main settings.

```
ENCUT = 600
NBANDS = 354
ISMEAR = 0
SIGMA = 0.1
METAGGA = R2SCAN
LUSE_VDW = True
BPARAM = 11.95
CPARAM = 0.0093
ICHARG = 11
LOPTICS = True
OMEGAMAX = 120
NEDOS = 12001
CSHIFT = 1e-06
```

#### Convergence

On the 4×4×1 mesh VASP's real part begins with the static tensor:

```
  frequency dependent      REAL DIELECTRIC FUNCTION (independent particle, no local field effects) density-density
     E(ev)        X           Y           Z
    0.000000    2.859604    2.839562    2.847871
```

On the 5×5×2 mesh VASP's real part begins with the static tensor:

```
  frequency dependent      REAL DIELECTRIC FUNCTION (independent particle, no local field effects) density-density
     E(ev)        X           Y           Z
    0.000000    2.859621    2.839498    2.846955
```

| Mesh | Distinct points | Bands | Complete to (eV) | Least direct gap (eV) | ε₁(0) along x | Along y | Along z | Mean |
| --- | --- | --- | --- | --- | --- | --- | --- | --- |
| 4×4×1 | 10 | 368 | 24.18 | 5.201 | 2.859 | 2.839 | 2.848 | 2.849 |
| 5×5×2 | 26 | 368 | 24.12 | 5.200 | 2.860 | 2.839 | 2.847 | 2.849 |

A run is complete up to its top band's lowest level, measured from the valence top. VASP rounds the number of bands up to suit its processors, so two meshes can have unlike numbers. The finer mesh is the one used from here on. As a check, the static limit was also summed directly from the dipoles at the mesh's points, as ε = 1 + (8π e²/V) Σ w r²/ΔE, where r² is the squared dipole as a mean over x, y and z, with e² = 14.400 eV Å, V = 639.62 Å³ and w each point's weight with its spins. That gives 2.849, against 2.849 from VASP. Up to 22 eV, where both runs are complete, this sum is 2.660 on the coarser mesh and 2.660 on the finer. The table shows how this sum and the oscillator strengths build up with the transitions' energy.

| Up to (eV) | ε₁(0) so far | Electrons' worth of strength |
| --- | --- | --- |
| 6 | 1.063 | 0.97 |
| 7 | 1.180 | 3.22 |
| 8 | 1.310 | 6.66 |
| 9 | 1.496 | 12.94 |
| 10 | 1.693 | 21.19 |
| 11 | 1.862 | 29.82 |
| 12 | 2.003 | 38.46 |
| 13 | 2.122 | 47.06 |
| 14 | 2.214 | 54.81 |
| 16 | 2.358 | 69.84 |
| 18 | 2.488 | 87.19 |
| 20 | 2.596 | 105.17 |
| 22 | 2.660 | 118.15 |
| 24 | 2.703 | 128.76 |
| 26 | 2.731 | 136.84 |
| 28 | 2.773 | 151.07 |
| 30 | 2.803 | 162.43 |
| all | 2.849 | 187.08 |

A complete set of bands would give about the cell's 336 electrons, so 149 are missing, all in transitions above 24.12 eV. One electron's strength at the energy ΔE adds (4π e² ħ²/mV)/ΔE² = 2.16 eV²/ΔE² to the static permittivity. So the permittivity here is too low, by at most 149 × 2.16/24.12² = 0.55, and by less as far as those transitions lie higher.

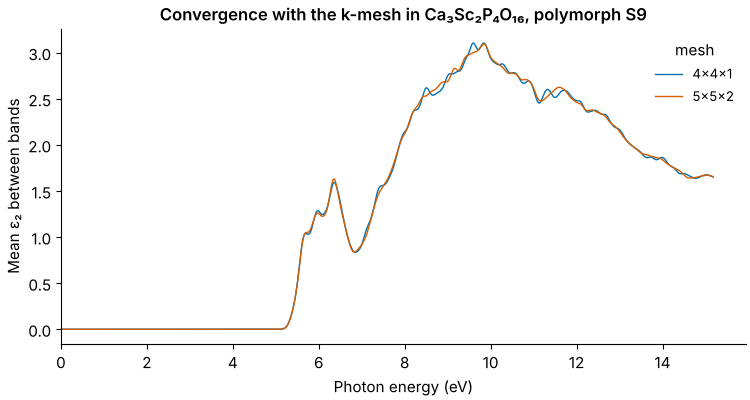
The mean ε₂ of transitions between bands on each k-mesh, as calculated, with no shift and no further smoothing.

#### The gap

The band edges were sought on the finer mesh and in a further run at the held density, at Γ and at the band edges' own points. These are VASP's levels in eV round the gap, where the edges and the least direct gap lie.

```
 k-point     2 :       0.5000    0.0000    0.0000
  band No.  band energies     occupation
    167       2.7545      2.00000
    168       2.9390      2.00000
    169       8.1886      0.00000
    170       8.2137      0.00000
 k-point     3 :       0.5000    0.5000    0.5000
  band No.  band energies     occupation
    167       2.8132      2.00000
    168       2.9191      2.00000
    169       8.1121      0.00000
    170       8.1610      0.00000
```

So r²SCAN+rVV10 has the valence top at (0.5, 0, 0) and the conduction bottom at (0.5, 0.5, 0.5), and its gap is 8.1121 − 2.9390 = 5.173 eV. The least direct gap is 5.193 eV, at (0.5, 0.5, 0.5).

A semilocal functional tends to make gaps too narrow, so the levels were calculated again in the hybrid HSE06. A gap needs fewer k-points than a spectrum does. It was run at 500 eV on a 2×2×1 mesh, with the band edges' own points added at no weight where the mesh lacks them. r²SCAN was run first with the same settings and no rVV10, to give the starting orbitals and a gap to compare with.

```
 k-point     2 :       0.5000    0.0000    0.0000
  band No.  band energies     occupation
    167       2.7705      2.00000
    168       2.9558      2.00000
    169       8.2031      0.00000
    170       8.2291      0.00000
 k-point     5 :       0.5000    0.5000    0.5000
  band No.  band energies     occupation
    167       2.8293      2.00000
    168       2.9351      2.00000
    169       8.1285      0.00000
    170       8.1757      0.00000
```

Its gap is 8.1285 − 2.9558 = 5.173 eV, and its least direct gap among these few points 5.193 eV. The hybrid then took these settings and cycles.

```
ENCUT = 500
NBANDS = 208
GGA = PE
LHFCALC = True
HFSCREEN = 0.20787
PRECFOCK = Fast
```

```
       N       E                     dE             d eps       ncg     rms          rms(c)
DAV:   1    -0.515506881145E+03   -0.51551E+03   -0.44060E+00  3408   0.125E+01    0.242E+00
DAV:   2    -0.515545481843E+03   -0.38601E-01   -0.35062E-01  4032   0.299E+00    0.264E+00
DAV:   3    -0.515531752712E+03    0.13729E-01   -0.46050E-02  3776   0.811E-01    0.210E+00
DAV:   4    -0.515526717837E+03    0.50349E-02   -0.10343E-02  3152   0.462E-01    0.158E+00
DAV:   5    -0.515524789711E+03    0.19281E-02   -0.21150E-03  1968   0.295E-01    0.117E+00
DAV:   6    -0.515524082469E+03    0.70724E-03   -0.27407E-03  2240   0.296E-01    0.863E-01
DAV:   7    -0.515523814856E+03    0.26761E-03   -0.82635E-04  1616   0.239E-01
   1 F= -.51552381E+03 E0= -.51552381E+03  d E =-.175823E-42
```

These are its levels at every point that was run.

```
 k-point     1 :       0.0000    0.0000    0.0000
  band No.  band energies     occupation
    167       1.9968      2.00000
    168       2.0311      2.00000
    169       8.8979      0.00000
    170       8.9228      0.00000
 k-point     2 :       0.5000    0.0000    0.0000
  band No.  band energies     occupation
    167       1.9579      2.00000
    168       2.1351      2.00000
    169       8.8945      0.00000
    170       8.9074      0.00000
 k-point     3 :       0.0000    0.5000    0.0000
  band No.  band energies     occupation
    167       2.0083      2.00000
    168       2.0543      2.00000
    169       8.8512      0.00000
    170       8.8858      0.00000
 k-point     4 :       0.5000    0.5000    0.0000
  band No.  band energies     occupation
    167       2.0109      2.00000
    168       2.1145      2.00000
    169       8.7921      0.00000
    170       8.8425      0.00000
 k-point     5 :       0.5000    0.5000    0.5000
  band No.  band energies     occupation
    167       2.0084      2.00000
    168       2.1134      2.00000
    169       8.7821      0.00000
    170       8.8525      0.00000
```

The valence top lies at (0.5, 0, 0) and the conduction bottom at (0.5, 0.5, 0.5), so the gap is 8.7821 − 2.1351 = 6.647 eV. Among these points the least direct gap is 6.669 eV, at (0.5, 0.5, 0.5). At the same settings the hybrid thus changes the gap by +1.474 eV. Those settings, with no rVV10, a lower cutoff and fewer points, take the gap from r²SCAN+rVV10's 5.173 to 5.173 eV, which no error bar here covers. Against the gap of the spectrum's own bands, HSE06's lies 6.6470 − 5.1731 = 1.4739 eV higher. Moving all their empty levels up by that puts their least direct gap at 5.193 + 1.474 = 6.67 eV.

For an error bar both were run again on a 2×1×1 mesh. First r²SCAN, then HSE06:

```
 k-point     2 :       0.5000    0.0000    0.0000
  band No.  band energies     occupation
    167       2.7926      2.00000
    168       2.9748      2.00000
    169       8.1638      0.00000
    170       8.1857      0.00000
 k-point     3 :       0.5000    0.5000    0.5000
  band No.  band energies     occupation
    167       2.8480      2.00000
    168       2.9502      2.00000
    169       8.0842      0.00000
    170       8.1334      0.00000
```

```
 k-point     3 :       0.5000    0.5000    0.5000
  band No.  band energies     occupation
    167       2.0926      2.00000
    168       2.1940      2.00000
    169       8.7364      0.00000
    170       8.8063      0.00000
```

Here the gaps are 8.0842 − 2.9748 = 5.109 eV and 8.7364 − 2.1940 = 6.542 eV, so the hybrid's change is +1.433 eV. HSE06's gaps on the two meshes differ by |6.6470 − 6.5424| = 0.1046 eV.

Spin–orbit coupling was left out, since no p, d or f shell of arsenic or a heavier element makes up 5% of either band edge.

#### Which transitions are allowed

A transition's oscillator strength along an axis is f = ΔE |r|² / (ħ²/2m), with r the dipole between its two states, read from VASP's file WAVEDER. It is added up over degenerate levels, for one spin. ħ²/2m is 3.810 eV Å². Here and below, physical constants are CODATA's. V1 is the highest filled band and C1 the lowest empty one. Here a transition counts as allowed if f reaches 0.05 along some axis, as forbidden if it stays under 0.001, and as weak in between. These are the lowest at the points of the further run, among those from at most the 11 highest filled bands to at most the 7 lowest empty ones, with r²SCAN+rVV10's own energies.

At (0.4, 0.4, 0.5):

| ΔE (eV) | From | To | r² along x, y, z (Å²) | f along x | f along y | f along z | Kind |
| --- | --- | --- | --- | --- | --- | --- | --- |
| 5.200 | V1 (O p 98%) | C1 (Sc d 84%) | 0.0001, 0.0012, 0.0000 | 0.0001 | 0.0017 | 0.0001 | weak |
| 5.248 | V1 (O p 98%) | C2 (Sc d 86%) | 0.0006, 0.0003, 0.0001 | 0.0009 | 0.0005 | 0.0001 | forbidden |
| 5.309 | V2 (O p 98%) | C1 (Sc d 84%) | 0.0011, 0.0055, 0.0005 | 0.0016 | 0.0077 | 0.0006 | weak |
| 5.323 | V1 (O p 98%) | C3 (Sc d 89%) | 0.0007, 0.0009, 0.0008 | 0.0010 | 0.0013 | 0.0012 | weak |
| 5.344 | V3 (O p 98%) | C1 (Sc d 84%) | 0.0010, 0.0045, 0.0037 | 0.0014 | 0.0063 | 0.0052 | weak |
| 5.357 | V2 (O p 98%) | C2 (Sc d 86%) | 0.0025, 0.0065, 0.0005 | 0.0036 | 0.0091 | 0.0007 | weak |
| 5.367 | V1 (O p 98%) | C4 (Sc d 87%) | 0.0007, 0.0003, 0.0026 | 0.0009 | 0.0004 | 0.0037 | weak |
| 5.392 | V3 (O p 98%) | C2 (Sc d 86%) | 0.0006, 0.0046, 0.0003 | 0.0008 | 0.0066 | 0.0004 | weak |
| 5.404 | V1 (O p 98%) | C5 (Sc d 90%) | 0.0002, 0.0001, 0.0001 | 0.0003 | 0.0002 | 0.0001 | forbidden |
| 5.432 | V2 (O p 98%) | C3 (Sc d 89%) | 0.0016, 0.0079, 0.0017 | 0.0023 | 0.0112 | 0.0024 | weak |
| 5.433 | V1 (O p 98%) | C6 (Sc d 90%) | 0.0005, 0.0000, 0.0000 | 0.0007 | 0.0001 | 0.0001 | forbidden |
| 5.467 | V3 (O p 98%) | C3 (Sc d 89%) | 0.0005, 0.0018, 0.0007 | 0.0008 | 0.0026 | 0.0010 | weak |

At (0.5, 0, 0):

| ΔE (eV) | From | To | r² along x, y, z (Å²) | f along x | f along y | f along z | Kind |
| --- | --- | --- | --- | --- | --- | --- | --- |
| 5.250 | V1 (O p 98%) | C1 (Sc d 90%) | 0.0000, 0.0005, 0.0000 | 0.0000 | 0.0007 | 0.0001 | forbidden |
| 5.275 | V1 (O p 98%) | C2 (Sc d 85%) | 0.0003, 0.0023, 0.0002 | 0.0005 | 0.0032 | 0.0002 | weak |
| 5.295 | V1 (O p 98%) | C3 (Sc d 89%) | 0.0008, 0.0003, 0.0007 | 0.0012 | 0.0004 | 0.0009 | weak |
| 5.409 | V1 (O p 98%) | C4 (Sc d 89%) | 0.0000, 0.0003, 0.0001 | 0.0000 | 0.0004 | 0.0001 | forbidden |
| 5.434 | V2 (O p 98%) | C1 (Sc d 90%) | 0.0059, 0.0361, 0.0015 | 0.0085 | 0.0515 | 0.0021 | allowed |
| 5.435 | V1 (O p 98%) | C5 (Sc d 90%) | 0.0008, 0.0007, 0.0000 | 0.0011 | 0.0009 | 0.0000 | weak |
| 5.445 | V3 (O p 97%) | C1 (Sc d 90%) | 0.0000, 0.0070, 0.0002 | 0.0001 | 0.0100 | 0.0003 | weak |
| 5.459 | V2 (O p 98%) | C2 (Sc d 85%) | 0.0000, 0.0161, 0.0000 | 0.0000 | 0.0231 | 0.0000 | weak |
| 5.470 | V4 (O p 97%) | C1 (Sc d 90%) | 0.0266, 0.0066, 0.0001 | 0.0382 | 0.0094 | 0.0001 | weak |
| 5.471 | V3 (O p 97%) | C2 (Sc d 85%) | 0.0000, 0.0000, 0.0001 | 0.0000 | 0.0001 | 0.0002 | forbidden |
| 5.480 | V1 (O p 98%) | C6 (Sc d 89%) | 0.0000, 0.0000, 0.0000 | 0.0000 | 0.0000 | 0.0000 | forbidden |
| 5.480 | V2 (O p 98%) | C3 (Sc d 89%) | 0.0004, 0.0163, 0.0018 | 0.0005 | 0.0235 | 0.0025 | weak |

At (0.5, 0.5, 0.5):

| ΔE (eV) | From | To | r² along x, y, z (Å²) | f along x | f along y | f along z | Kind |
| --- | --- | --- | --- | --- | --- | --- | --- |
| 5.193 | V1 (O p 98%) | C1 (Sc d 83%) | 0.0001, 0.0016, 0.0001 | 0.0002 | 0.0022 | 0.0001 | weak |
| 5.242 | V1 (O p 98%) | C2 (Sc d 87%) | 0.0007, 0.0001, 0.0000 | 0.0010 | 0.0002 | 0.0000 | forbidden |
| 5.299 | V2 (O p 97%) | C1 (Sc d 83%) | 0.0005, 0.0016, 0.0001 | 0.0007 | 0.0022 | 0.0001 | weak |
| 5.320 | V1 (O p 98%) | C3 (Sc d 89%) | 0.0009, 0.0003, 0.0015 | 0.0012 | 0.0003 | 0.0020 | weak |
| 5.333 | V3 (O p 98%) | C1 (Sc d 83%) | 0.0026, 0.0088, 0.0044 | 0.0036 | 0.0123 | 0.0061 | weak |
| 5.348 | V2 (O p 97%) | C2 (Sc d 87%) | 0.0039, 0.0033, 0.0004 | 0.0055 | 0.0047 | 0.0005 | weak |
| 5.358 | V1 (O p 98%) | C4 (Sc d 87%) | 0.0004, 0.0001, 0.0021 | 0.0005 | 0.0001 | 0.0029 | weak |
| 5.382 | V3 (O p 98%) | C2 (Sc d 87%) | 0.0004, 0.0081, 0.0000 | 0.0005 | 0.0115 | 0.0000 | weak |
| 5.396 | V1 (O p 98%) | C5 (Sc d 89%) | 0.0003, 0.0002, 0.0001 | 0.0005 | 0.0003 | 0.0002 | forbidden |
| 5.420 | V1 (O p 98%) | C6 (Sc d 90%) | 0.0001, 0.0000, 0.0001 | 0.0002 | 0.0000 | 0.0001 | forbidden |
| 5.426 | V2 (O p 97%) | C3 (Sc d 89%) | 0.0014, 0.0049, 0.0012 | 0.0019 | 0.0070 | 0.0017 | weak |
| 5.460 | V3 (O p 98%) | C3 (Sc d 89%) | 0.0010, 0.0031, 0.0009 | 0.0015 | 0.0044 | 0.0013 | weak |

At Γ:

| ΔE (eV) | From | To | r² along x, y, z (Å²) | f along x | f along y | f along z | Kind |
| --- | --- | --- | --- | --- | --- | --- | --- |
| 5.368 | V1 (O p 98%) | C1 (Sc d 89%) | 0.0004, 0.0081, 0.0000 | 0.0006 | 0.0114 | 0.0000 | weak |
| 5.395 | V2 (O p 98%) | C1 (Sc d 89%) | 0.0000, 0.0021, 0.0019 | 0.0001 | 0.0030 | 0.0027 | weak |
| 5.400 | V1 (O p 98%) | C2 (Sc d 86%) | 0.0005, 0.0000, 0.0002 | 0.0007 | 0.0000 | 0.0003 | forbidden |
| 5.427 | V2 (O p 98%) | C2 (Sc d 86%) | 0.0002, 0.0001, 0.0007 | 0.0002 | 0.0001 | 0.0010 | weak |
| 5.431 | V3 (O p 98%) | C1 (Sc d 89%) | 0.0000, 0.0040, 0.0005 | 0.0000 | 0.0057 | 0.0008 | weak |
| 5.447 | V4 (O p 98%) | C1 (Sc d 89%) | 0.0025, 0.0056, 0.0055 | 0.0036 | 0.0079 | 0.0079 | weak |
| 5.463 | V3 (O p 98%) | C2 (Sc d 86%) | 0.0000, 0.0000, 0.0017 | 0.0000 | 0.0001 | 0.0025 | weak |
| 5.470 | V1 (O p 98%) | C3 (Sc d 90%) | 0.0003, 0.0017, 0.0125 | 0.0004 | 0.0024 | 0.0179 | weak |
| 5.479 | V4 (O p 98%) | C2 (Sc d 86%) | 0.0002, 0.0000, 0.0209 | 0.0002 | 0.0000 | 0.0301 | weak |
| 5.497 | V2 (O p 98%) | C3 (Sc d 90%) | 0.0005, 0.0032, 0.0084 | 0.0007 | 0.0046 | 0.0121 | weak |
| 5.525 | V1 (O p 98%) | C4 (Sc d 87%) | 0.0011, 0.0038, 0.0034 | 0.0016 | 0.0055 | 0.0049 | weak |
| 5.533 | V3 (O p 98%) | C3 (Sc d 90%) | 0.0017, 0.0000, 0.0003 | 0.0025 | 0.0001 | 0.0004 | weak |

The lowest transition, at (0.5, 0.5, 0.5), goes from O p 98% to Sc d 83%. It is weak, with f = 0.002 along y. The lowest allowed one at the points listed lies 0.241 eV higher, at (0.5, 0, 0).

#### The spectrum

These are rows of VASP's imaginary part, every 0.1 eV and then every 0.5, on the 5×5×2 mesh, from just under the gap, before any shift.

```
  frequency dependent IMAGINARY DIELECTRIC FUNCTION (independent particle, no local field effects) density-density
     E(ev)      X         Y         Z
    4.900000    0.000000    0.000000    0.000000
    5.000000    0.000010    0.000019    0.000005
    5.100000    0.000490    0.000979    0.000280
    5.200000    0.006277    0.017993    0.005259
    5.300000    0.034146    0.131304    0.042945
    5.400000    0.114503    0.374458    0.177359
    5.500000    0.276183    0.722243    0.461388
    5.600000    0.509441    1.188381    0.948189
    5.700000    0.779396    1.167308    1.196900
    5.800000    1.062954    1.002955    1.158401
    5.900000    1.438731    1.079302    1.110404
    6.000000    1.640704    1.156428    0.975250
    6.100000    1.709949    1.066129    0.901904
    6.200000    1.853954    1.079254    1.009934
    6.300000    2.083905    1.376178    1.244344
    6.400000    1.894955    1.446545    1.405502
    6.500000    1.441180    1.067321    1.531957
    6.600000    1.147449    0.805902    1.490356
    6.700000    0.975750    0.704515    1.198118
    6.800000    0.815597    0.710877    0.997935
    6.900000    0.712747    0.767697    1.090929
    7.000000    0.740000    0.777506    1.238891
    7.100000    0.889443    0.887512    1.255734
    7.200000    1.141439    1.056660    1.310149
    7.300000    1.395822    1.316177    1.301237
    7.400000    1.542558    1.573723    1.306496
    7.500000    1.551372    1.673635    1.435038
    7.600000    1.638787    1.716480    1.537205
    7.700000    1.830188    1.739452    1.644458
    7.800000    2.069077    1.726143    1.836511
    7.900000    2.272912    1.861708    1.945347
    8.000000    2.358512    2.093361    1.918482
    8.100000    2.432648    2.307307    1.981351
    8.200000    2.478789    2.439004    2.166757
    8.300000    2.449949    2.460278    2.365725
    8.400000    2.370747    2.532830    2.621080
    8.500000    2.344505    2.542680    2.698413
    8.600000    2.436582    2.578654    2.713774
    8.700000    2.505172    2.589678    2.714898
    8.800000    2.519753    2.656728    2.766365
    8.900000    2.628979    2.649349    2.761123
    9.000000    2.769747    2.603854    2.694547
    9.100000    2.842210    2.750879    2.750713
    9.200000    2.797859    2.854648    2.813226
    9.300000    2.774059    2.875065    2.865177
    9.400000    2.868641    2.947556    3.013369
    9.500000    2.920210    2.982728    3.036333
    9.600000    2.971595    2.952051    3.082161
    9.700000    2.995362    3.054900    3.016929
    9.800000    3.006356    3.242893    2.984907
    9.900000    2.938224    3.275783    2.992132
   10.000000    2.763161    3.169338    2.929356
   10.100000    2.741876    3.091618    2.868848
   10.200000    2.853983    3.007219    2.745569
   10.300000    2.996326    2.866104    2.625105
   10.400000    2.941764    2.807756    2.593839
   10.500000    2.891962    2.813300    2.625817
   10.600000    2.791154    2.832279    2.673623
   10.700000    2.718989    2.759106    2.661181
   10.800000    2.778267    2.710709    2.634195
   10.900000    2.737537    2.719737    2.613513
   11.000000    2.634703    2.622262    2.585081
   11.100000    2.551929    2.441348    2.525180
   11.200000    2.581221    2.363154    2.498770
   11.300000    2.640149    2.426883    2.493443
   11.400000    2.683625    2.468596    2.519594
   11.500000    2.693321    2.500407    2.602203
   11.600000    2.735479    2.498842    2.630337
   11.700000    2.722661    2.470757    2.610811
   11.800000    2.641456    2.503238    2.514160
   11.900000    2.601579    2.517567    2.373819
   12.000000    2.544743    2.469781    2.366679
   12.100000    2.501262    2.373481    2.446544
   12.200000    2.465971    2.313662    2.378698
   12.300000    2.461691    2.322913    2.349461
   12.400000    2.429166    2.294181    2.386981
   12.500000    2.366403    2.285124    2.405884
   12.600000    2.309864    2.287174    2.409556
   12.700000    2.168198    2.298930    2.416299
   12.800000    2.067631    2.215500    2.419088
   12.900000    2.069992    2.158409    2.362907
   13.000000    2.070286    2.128138    2.236241
   13.100000    2.012059    2.084697    2.142073
   13.200000    1.937002    2.080248    2.068476
   13.300000    1.890685    2.066224    2.008641
   13.400000    1.876190    2.008145    1.979532
   13.500000    1.827081    1.946280    1.973676
   13.600000    1.812820    1.929682    1.943097
   13.700000    1.797358    1.945911    1.896367
   13.800000    1.755891    1.948831    1.903518
   13.900000    1.711838    1.931066    1.932427
   14.000000    1.662615    1.923778    1.924554
   14.100000    1.626442    1.881239    1.885926
   14.200000    1.590278    1.856636    1.857408
   14.300000    1.577453    1.836648    1.817384
   14.400000    1.582102    1.769975    1.803191
   14.500000    1.561788    1.706762    1.766234
   14.600000    1.533232    1.692974    1.699233
   14.700000    1.558997    1.696254    1.669657
   14.800000    1.580678    1.684079    1.679620
   14.900000    1.607680    1.702327    1.675937
   15.000000    1.623161    1.696557    1.693825
   15.100000    1.662821    1.646536    1.694488
   15.500000    1.730208    1.675347    1.580086
   16.000000    1.754593    1.756939    1.783715
   16.500000    1.634966    1.734696    1.850377
   17.000000    1.635601    1.724192    1.754185
   17.500000    1.737110    1.724541    1.688533
   18.000000    1.928093    1.703923    1.736743
   18.500000    1.923673    1.810276    1.847910
   19.000000    1.621790    1.632820    1.583136
   19.500000    1.438943    1.417582    1.420007
   20.000000    1.192958    1.237645    1.192513
   20.500000    1.097254    1.168565    1.111957
   21.000000    1.035078    1.085723    1.024580
   21.500000    1.012653    0.941228    0.966849
   22.000000    0.936138    0.845507    0.881709
   22.500000    0.820895    0.764991    0.818896
   23.000000    0.791238    0.746042    0.770605
   23.500000    0.767875    0.743411    0.745971
```

Every transition under 30 eV was moved up by the 1.474 eV that brings the gap to HSE06's, with its dipole kept, and ε₁ was found again. That takes the mean static permittivity from 2.85 to 2.64, with principal values from 2.61 to 2.65.

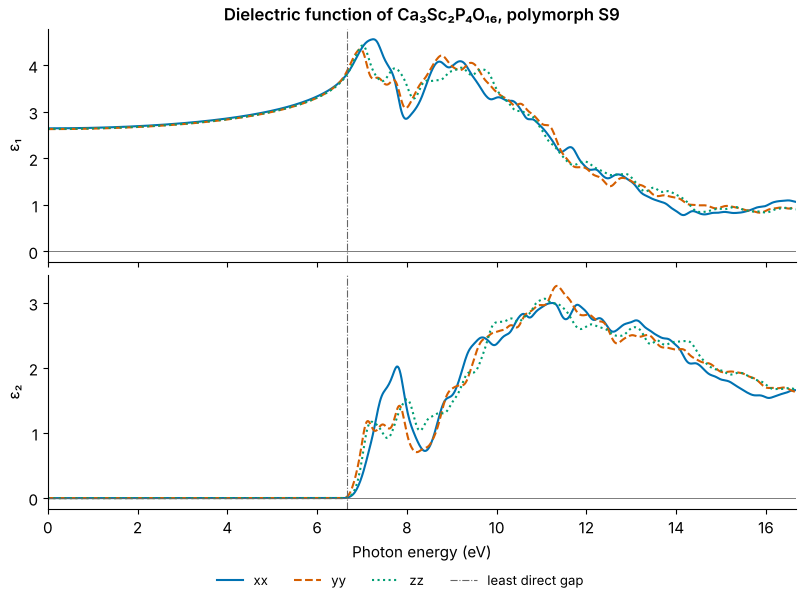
The real (top) and imaginary (bottom) diagonal parts of the dielectric tensor from independent transitions in r²SCAN+rVV10, moved up by 1.47 eV to HSE06's gap, smoothed by 0.05 eV.

The table gives the tensor that results, in the axes above, each value as a mean over 0.02 eV. The complex index is n + ik = √ε, the absorption coefficient is α = 4πk/λ, and the reflectance face on is |(√ε − 1)/(√ε + 1)|². In the table n, k and α are those of the mean of the tensor's diagonal, and R is the mean over its three principal polarisations.

| Energy (eV) | ε₁ xx | ε₁ yy | ε₁ zz | ε₁ xy | ε₁ xz | ε₁ yz | ε₂ xx | ε₂ yy | ε₂ zz | ε₂ xy | ε₂ xz | ε₂ yz | n | k | α (1/µm) | R (%) |
| --- | --- | --- | --- | --- | --- | --- | --- | --- | --- | --- | --- | --- | --- | --- | --- | --- |
| 0.0 | 2.65 | 2.63 | 2.63 | -0.01 | 0.00 | -0.02 | 0.00 | 0.00 | 0.00 | 0.00 | 0.00 | 0.00 | 1.624 | 0.000 | 0.00 | 5.7 |
| 0.5 | 2.65 | 2.63 | 2.64 | -0.01 | 0.00 | -0.02 | 0.00 | 0.00 | 0.00 | 0.00 | 0.00 | 0.00 | 1.625 | 0.000 | 0.00 | 5.7 |
| 1.0 | 2.66 | 2.64 | 2.65 | -0.01 | 0.00 | -0.02 | 0.00 | 0.00 | 0.00 | 0.00 | 0.00 | 0.00 | 1.627 | 0.000 | 0.00 | 5.7 |
| 1.5 | 2.67 | 2.65 | 2.66 | -0.01 | 0.00 | -0.02 | 0.00 | 0.00 | 0.00 | 0.00 | 0.00 | 0.00 | 1.632 | 0.000 | 0.00 | 5.8 |
| 2.0 | 2.69 | 2.67 | 2.68 | -0.01 | 0.00 | -0.02 | 0.00 | 0.00 | 0.00 | 0.00 | 0.00 | 0.00 | 1.638 | 0.000 | 0.00 | 5.8 |
| 2.5 | 2.72 | 2.70 | 2.71 | -0.01 | 0.00 | -0.02 | 0.00 | 0.00 | 0.00 | 0.00 | 0.00 | 0.00 | 1.646 | 0.000 | 0.00 | 6.0 |
| 3.0 | 2.76 | 2.74 | 2.74 | -0.01 | 0.00 | -0.02 | 0.00 | 0.00 | 0.00 | 0.00 | 0.00 | 0.00 | 1.657 | 0.000 | 0.00 | 6.1 |
| 3.5 | 2.80 | 2.78 | 2.79 | -0.01 | 0.00 | -0.02 | 0.00 | 0.00 | 0.00 | 0.00 | 0.00 | 0.00 | 1.670 | 0.000 | 0.00 | 6.3 |
| 4.0 | 2.86 | 2.84 | 2.84 | -0.01 | 0.00 | -0.02 | 0.00 | 0.00 | 0.00 | 0.00 | 0.00 | 0.00 | 1.687 | 0.000 | 0.00 | 6.5 |
| 4.5 | 2.93 | 2.91 | 2.91 | -0.01 | 0.00 | -0.02 | 0.00 | 0.00 | 0.00 | 0.00 | 0.00 | 0.00 | 1.708 | 0.000 | 0.00 | 6.8 |
| 5.0 | 3.03 | 3.00 | 3.01 | -0.01 | 0.00 | -0.03 | 0.00 | 0.00 | 0.00 | 0.00 | 0.00 | 0.00 | 1.735 | 0.000 | 0.00 | 7.2 |
| 5.5 | 3.15 | 3.12 | 3.13 | 0.00 | 0.01 | -0.03 | 0.00 | 0.00 | 0.00 | 0.00 | 0.00 | 0.00 | 1.771 | 0.000 | 0.00 | 7.7 |
| 5.7 | 3.22 | 3.19 | 3.19 | 0.00 | 0.01 | -0.03 | 0.00 | 0.00 | 0.00 | 0.00 | 0.00 | 0.00 | 1.788 | 0.000 | 0.00 | 8.0 |
| 5.8 | 3.25 | 3.22 | 3.23 | 0.00 | 0.01 | -0.03 | 0.00 | 0.00 | 0.00 | 0.00 | 0.00 | 0.00 | 1.798 | 0.000 | 0.00 | 8.1 |
| 5.9 | 3.29 | 3.26 | 3.26 | 0.00 | 0.01 | -0.04 | 0.00 | 0.00 | 0.00 | 0.00 | 0.00 | 0.00 | 1.809 | 0.000 | 0.00 | 8.3 |
| 6.0 | 3.33 | 3.30 | 3.30 | 0.00 | 0.01 | -0.04 | 0.00 | 0.00 | 0.00 | 0.00 | 0.00 | 0.00 | 1.820 | 0.000 | 0.00 | 8.5 |
| 6.1 | 3.38 | 3.35 | 3.35 | 0.00 | 0.01 | -0.04 | 0.00 | 0.00 | 0.00 | 0.00 | 0.00 | 0.00 | 1.833 | 0.000 | 0.00 | 8.6 |
| 6.2 | 3.43 | 3.41 | 3.40 | 0.00 | 0.01 | -0.04 | 0.00 | 0.00 | 0.00 | 0.00 | 0.00 | 0.00 | 1.847 | 0.000 | 0.00 | 8.9 |
| 6.3 | 3.49 | 3.47 | 3.46 | 0.01 | 0.01 | -0.04 | 0.00 | 0.00 | 0.00 | 0.00 | 0.00 | 0.00 | 1.863 | 0.000 | 0.00 | 9.1 |
| 6.4 | 3.56 | 3.54 | 3.53 | 0.01 | 0.01 | -0.04 | 0.00 | 0.00 | 0.00 | 0.00 | 0.00 | 0.00 | 1.882 | 0.000 | 0.00 | 9.4 |
| 6.5 | 3.63 | 3.63 | 3.61 | 0.02 | 0.01 | -0.05 | 0.00 | 0.00 | 0.00 | 0.00 | 0.00 | 0.00 | 1.904 | 0.000 | 0.00 | 9.7 |
| 6.6 | 3.73 | 3.75 | 3.71 | 0.03 | 0.01 | -0.05 | 0.00 | 0.00 | 0.00 | 0.00 | 0.00 | 0.00 | 1.932 | 0.000 | 0.00 | 10.1 |
| 6.7 | 3.86 | 3.94 | 3.85 | 0.06 | 0.01 | -0.06 | 0.01 | 0.03 | 0.01 | 0.01 | 0.00 | 0.00 | 1.970 | 0.005 | 0.32 | 10.7 |
| 6.8 | 4.02 | 4.16 | 4.05 | 0.09 | 0.01 | -0.07 | 0.05 | 0.19 | 0.07 | 0.06 | -0.01 | 0.00 | 2.019 | 0.025 | 1.72 | 11.4 |
| 6.9 | 4.21 | 4.31 | 4.28 | 0.07 | 0.01 | -0.08 | 0.15 | 0.45 | 0.23 | 0.13 | -0.01 | -0.02 | 2.067 | 0.067 | 4.69 | 12.2 |
| 7.0 | 4.38 | 4.38 | 4.47 | -0.01 | 0.00 | -0.09 | 0.33 | 0.85 | 0.58 | 0.17 | -0.04 | -0.06 | 2.105 | 0.139 | 9.84 | 12.9 |
| 7.1 | 4.51 | 4.04 | 4.34 | -0.08 | 0.06 | -0.03 | 0.58 | 1.24 | 1.06 | 0.17 | -0.06 | -0.10 | 2.085 | 0.230 | 16.54 | 12.9 |
| 7.2 | 4.55 | 3.70 | 3.97 | -0.14 | 0.08 | 0.03 | 0.85 | 1.11 | 1.19 | 0.09 | -0.01 | -0.03 | 2.035 | 0.258 | 18.85 | 12.3 |
| 7.3 | 4.57 | 3.73 | 3.79 | -0.07 | 0.07 | -0.01 | 1.16 | 1.01 | 1.15 | 0.05 | 0.00 | 0.05 | 2.026 | 0.273 | 20.18 | 12.2 |
| 7.4 | 4.39 | 3.73 | 3.67 | -0.07 | 0.07 | -0.10 | 1.52 | 1.12 | 1.08 | 0.12 | 0.00 | 0.05 | 2.006 | 0.309 | 23.15 | 12.1 |
| 7.5 | 4.12 | 3.59 | 3.66 | -0.13 | 0.10 | -0.13 | 1.65 | 1.14 | 0.94 | 0.17 | 0.00 | -0.02 | 1.972 | 0.316 | 23.99 | 11.7 |
| 7.6 | 3.97 | 3.59 | 3.81 | -0.27 | 0.12 | -0.11 | 1.74 | 1.05 | 0.91 | 0.19 | 0.05 | -0.06 | 1.972 | 0.313 | 24.12 | 11.7 |
| 7.7 | 3.80 | 3.72 | 3.95 | -0.45 | 0.07 | -0.10 | 1.91 | 1.13 | 1.06 | 0.04 | 0.09 | -0.10 | 1.985 | 0.345 | 26.92 | 12.1 |
| 7.8 | 3.37 | 3.57 | 3.92 | -0.44 | 0.06 | -0.05 | 2.09 | 1.45 | 1.30 | -0.27 | 0.05 | -0.12 | 1.947 | 0.414 | 32.73 | 12.1 |
| 7.9 | 2.90 | 3.13 | 3.78 | -0.17 | 0.09 | 0.01 | 1.78 | 1.37 | 1.43 | -0.42 | 0.05 | -0.10 | 1.855 | 0.412 | 32.96 | 10.9 |
| 8.0 | 2.83 | 3.06 | 3.58 | 0.05 | 0.13 | 0.04 | 1.34 | 0.97 | 1.55 | -0.32 | 0.09 | -0.04 | 1.812 | 0.356 | 28.85 | 9.8 |
| 8.1 | 2.95 | 3.23 | 3.30 | 0.08 | 0.08 | 0.01 | 1.10 | 0.77 | 1.42 | -0.19 | 0.20 | 0.02 | 1.804 | 0.304 | 24.99 | 9.4 |
| 8.2 | 3.07 | 3.43 | 3.28 | 0.09 | -0.03 | -0.07 | 0.93 | 0.69 | 1.12 | -0.15 | 0.15 | 0.06 | 1.823 | 0.251 | 20.86 | 9.3 |
| 8.3 | 3.24 | 3.61 | 3.53 | 0.11 | 0.01 | -0.15 | 0.78 | 0.73 | 1.01 | -0.06 | 0.07 | -0.01 | 1.873 | 0.224 | 18.86 | 9.8 |
| 8.4 | 3.49 | 3.71 | 3.68 | 0.02 | 0.08 | -0.13 | 0.71 | 0.77 | 1.14 | -0.02 | 0.10 | -0.10 | 1.918 | 0.228 | 19.39 | 10.5 |
| 8.5 | 3.77 | 3.88 | 3.66 | -0.03 | 0.08 | -0.07 | 0.77 | 0.80 | 1.25 | -0.06 | 0.19 | -0.13 | 1.956 | 0.240 | 20.66 | 11.1 |
| 8.6 | 3.99 | 4.04 | 3.67 | 0.00 | 0.01 | -0.04 | 0.95 | 0.93 | 1.26 | -0.12 | 0.25 | -0.11 | 1.993 | 0.263 | 22.90 | 11.7 |
| 8.7 | 4.09 | 4.18 | 3.68 | 0.06 | -0.08 | -0.03 | 1.21 | 1.11 | 1.32 | -0.11 | 0.25 | -0.07 | 2.019 | 0.300 | 26.48 | 12.3 |
| 8.8 | 4.06 | 4.23 | 3.70 | 0.08 | -0.13 | -0.09 | 1.45 | 1.40 | 1.30 | -0.09 | 0.21 | -0.06 | 2.028 | 0.341 | 30.38 | 12.6 |
| 8.9 | 3.95 | 4.10 | 3.82 | 0.09 | -0.16 | -0.10 | 1.55 | 1.61 | 1.33 | -0.04 | 0.18 | -0.15 | 2.023 | 0.370 | 33.38 | 12.8 |
| 9.0 | 3.97 | 3.98 | 3.88 | 0.06 | -0.20 | -0.03 | 1.56 | 1.68 | 1.47 | -0.02 | 0.13 | -0.18 | 2.023 | 0.388 | 35.40 | 12.9 |
| 9.1 | 4.06 | 3.92 | 3.90 | 0.04 | -0.19 | 0.03 | 1.68 | 1.72 | 1.55 | -0.02 | 0.07 | -0.16 | 2.032 | 0.407 | 37.52 | 13.2 |
| 9.2 | 4.10 | 3.88 | 3.96 | 0.05 | -0.17 | 0.04 | 1.89 | 1.73 | 1.69 | -0.03 | 0.04 | -0.11 | 2.042 | 0.434 | 40.43 | 13.5 |
| 9.3 | 4.04 | 3.97 | 3.92 | 0.05 | -0.15 | 0.03 | 2.13 | 1.74 | 1.88 | -0.02 | 0.01 | -0.08 | 2.048 | 0.469 | 44.17 | 13.9 |
| 9.4 | 3.86 | 4.07 | 3.79 | 0.06 | -0.11 | -0.01 | 2.30 | 1.92 | 1.95 | -0.01 | 0.02 | -0.06 | 2.040 | 0.504 | 48.06 | 14.1 |
| 9.5 | 3.72 | 4.04 | 3.80 | 0.07 | -0.11 | -0.06 | 2.37 | 2.15 | 1.91 | 0.02 | 0.03 | -0.11 | 2.032 | 0.528 | 50.83 | 14.2 |
| 9.6 | 3.59 | 3.92 | 3.91 | 0.05 | -0.11 | -0.02 | 2.45 | 2.35 | 2.03 | 0.06 | 0.04 | -0.19 | 2.029 | 0.561 | 54.61 | 14.5 |
| 9.7 | 3.42 | 3.73 | 3.91 | -0.04 | -0.13 | 0.07 | 2.48 | 2.45 | 2.22 | 0.08 | 0.04 | -0.20 | 2.010 | 0.593 | 58.25 | 14.6 |
| 9.8 | 3.30 | 3.63 | 3.89 | -0.09 | -0.12 | 0.12 | 2.44 | 2.47 | 2.43 | -0.03 | 0.03 | -0.13 | 1.995 | 0.613 | 60.90 | 14.7 |
| 9.9 | 3.26 | 3.52 | 3.70 | 0.01 | -0.12 | 0.11 | 2.35 | 2.55 | 2.67 | -0.09 | 0.06 | -0.11 | 1.975 | 0.639 | 64.10 | 14.7 |
| 10.0 | 3.32 | 3.43 | 3.48 | 0.07 | -0.20 | 0.15 | 2.36 | 2.55 | 2.71 | -0.02 | 0.07 | -0.07 | 1.956 | 0.649 | 65.78 | 14.6 |
| 10.1 | 3.31 | 3.34 | 3.34 | 0.03 | -0.23 | 0.10 | 2.45 | 2.58 | 2.71 | 0.05 | -0.03 | 0.01 | 1.942 | 0.665 | 68.03 | 14.6 |
| 10.2 | 3.25 | 3.30 | 3.26 | -0.05 | -0.15 | 0.03 | 2.51 | 2.59 | 2.72 | 0.02 | -0.05 | -0.03 | 1.930 | 0.675 | 69.83 | 14.6 |
| 10.3 | 3.24 | 3.22 | 3.16 | -0.04 | -0.15 | 0.06 | 2.54 | 2.67 | 2.77 | -0.07 | -0.01 | -0.06 | 1.920 | 0.693 | 72.33 | 14.7 |
| 10.4 | 3.23 | 3.11 | 3.03 | 0.04 | -0.18 | 0.06 | 2.68 | 2.63 | 2.74 | -0.06 | -0.02 | -0.02 | 1.903 | 0.705 | 74.29 | 14.7 |
| 10.5 | 3.11 | 3.19 | 3.02 | 0.05 | -0.21 | 0.00 | 2.79 | 2.63 | 2.70 | -0.03 | -0.01 | -0.04 | 1.900 | 0.712 | 75.75 | 14.8 |
| 10.6 | 2.95 | 3.15 | 3.01 | 0.07 | -0.30 | 0.02 | 2.85 | 2.80 | 2.78 | 0.00 | -0.07 | -0.12 | 1.894 | 0.743 | 79.78 | 15.2 |
| 10.7 | 2.82 | 3.01 | 2.93 | 0.05 | -0.30 | 0.11 | 2.77 | 2.85 | 2.81 | 0.06 | -0.23 | -0.14 | 1.867 | 0.753 | 81.64 | 15.0 |
| 10.8 | 2.86 | 2.95 | 2.92 | -0.02 | -0.20 | 0.18 | 2.80 | 2.89 | 2.90 | 0.06 | -0.35 | -0.09 | 1.870 | 0.766 | 83.80 | 15.2 |
| 10.9 | 2.77 | 2.85 | 2.77 | -0.04 | -0.01 | 0.20 | 2.89 | 2.96 | 3.03 | 0.01 | -0.39 | -0.01 | 1.853 | 0.798 | 88.17 | 15.6 |
| 11.0 | 2.68 | 2.74 | 2.63 | -0.01 | 0.13 | 0.18 | 2.93 | 2.97 | 3.05 | 0.00 | -0.26 | 0.09 | 1.830 | 0.816 | 90.93 | 15.6 |
| 11.1 | 2.57 | 2.71 | 2.45 | 0.01 | 0.12 | 0.08 | 2.98 | 2.96 | 3.08 | 0.02 | -0.15 | 0.14 | 1.808 | 0.831 | 93.50 | 15.7 |
| 11.2 | 2.44 | 2.70 | 2.33 | -0.03 | 0.11 | -0.02 | 3.00 | 3.11 | 2.99 | 0.06 | -0.10 | 0.11 | 1.791 | 0.847 | 96.19 | 15.8 |
| 11.3 | 2.30 | 2.49 | 2.26 | -0.10 | 0.08 | -0.06 | 3.01 | 3.27 | 3.00 | 0.05 | -0.05 | 0.01 | 1.765 | 0.876 | 100.29 | 16.1 |
| 11.4 | 2.12 | 2.22 | 2.11 | -0.13 | 0.07 | 0.01 | 2.89 | 3.26 | 2.98 | -0.04 | -0.05 | -0.05 | 1.714 | 0.887 | 102.47 | 15.9 |
| 11.5 | 2.16 | 2.06 | 2.02 | -0.09 | 0.07 | 0.05 | 2.74 | 3.14 | 2.92 | -0.10 | 0.01 | -0.04 | 1.684 | 0.871 | 101.48 | 15.4 |
| 11.6 | 2.24 | 1.95 | 1.90 | -0.02 | -0.01 | 0.11 | 2.76 | 3.08 | 2.84 | -0.11 | 0.02 | 0.00 | 1.668 | 0.867 | 101.92 | 15.2 |
| 11.7 | 2.24 | 1.82 | 1.85 | 0.01 | -0.04 | 0.09 | 2.90 | 2.97 | 2.71 | -0.06 | -0.02 | 0.10 | 1.651 | 0.867 | 102.78 | 15.1 |
| 11.8 | 2.04 | 1.81 | 1.88 | -0.04 | -0.03 | -0.01 | 3.00 | 2.84 | 2.61 | -0.04 | -0.06 | 0.13 | 1.629 | 0.864 | 103.33 | 14.9 |
| 11.9 | 1.90 | 1.82 | 1.93 | -0.05 | 0.00 | -0.08 | 2.93 | 2.81 | 2.60 | -0.12 | -0.07 | 0.08 | 1.618 | 0.858 | 103.45 | 14.7 |
| 12.0 | 1.80 | 1.79 | 1.94 | 0.04 | 0.03 | -0.09 | 2.87 | 2.82 | 2.64 | -0.14 | -0.05 | 0.03 | 1.608 | 0.863 | 104.96 | 14.8 |
| 12.1 | 1.74 | 1.69 | 1.87 | 0.06 | 0.04 | -0.12 | 2.76 | 2.82 | 2.68 | -0.07 | 0.00 | -0.01 | 1.587 | 0.867 | 106.38 | 14.8 |
| 12.2 | 1.78 | 1.62 | 1.79 | 0.04 | 0.01 | -0.10 | 2.73 | 2.74 | 2.65 | -0.09 | 0.02 | -0.09 | 1.573 | 0.861 | 106.43 | 14.5 |
| 12.3 | 1.70 | 1.60 | 1.75 | 0.12 | -0.01 | -0.06 | 2.78 | 2.72 | 2.63 | -0.07 | 0.03 | -0.11 | 1.561 | 0.868 | 108.17 | 14.6 |
| 12.4 | 1.59 | 1.50 | 1.71 | 0.10 | -0.08 | -0.03 | 2.71 | 2.71 | 2.61 | 0.03 | 0.04 | -0.12 | 1.536 | 0.871 | 109.52 | 14.6 |
| 12.5 | 1.56 | 1.39 | 1.65 | 0.01 | -0.12 | -0.01 | 2.60 | 2.58 | 2.57 | 0.03 | -0.02 | -0.14 | 1.506 | 0.858 | 108.68 | 14.2 |
| 12.6 | 1.63 | 1.42 | 1.64 | -0.02 | -0.11 | 0.06 | 2.55 | 2.41 | 2.50 | -0.03 | -0.07 | -0.16 | 1.500 | 0.828 | 105.78 | 13.5 |
| 12.7 | 1.66 | 1.55 | 1.66 | 0.01 | -0.09 | 0.11 | 2.59 | 2.37 | 2.50 | -0.09 | -0.09 | -0.11 | 1.515 | 0.820 | 105.58 | 13.4 |
| 12.8 | 1.64 | 1.59 | 1.66 | 0.09 | -0.09 | 0.12 | 2.66 | 2.43 | 2.49 | -0.08 | -0.12 | -0.05 | 1.522 | 0.830 | 107.70 | 13.7 |
| 12.9 | 1.56 | 1.56 | 1.68 | 0.11 | -0.03 | 0.10 | 2.69 | 2.48 | 2.55 | 0.00 | -0.18 | -0.03 | 1.521 | 0.845 | 110.44 | 14.0 |
| 13.0 | 1.51 | 1.52 | 1.60 | 0.07 | 0.07 | 0.09 | 2.70 | 2.51 | 2.62 | 0.04 | -0.12 | 0.00 | 1.512 | 0.863 | 113.76 | 14.3 |
| 13.1 | 1.41 | 1.45 | 1.48 | 0.03 | 0.02 | 0.04 | 2.74 | 2.49 | 2.63 | 0.04 | -0.03 | 0.01 | 1.490 | 0.880 | 116.83 | 14.5 |
| 13.2 | 1.28 | 1.44 | 1.36 | 0.02 | -0.04 | 0.02 | 2.71 | 2.48 | 2.60 | 0.03 | -0.06 | -0.03 | 1.464 | 0.886 | 118.54 | 14.6 |
| 13.3 | 1.21 | 1.39 | 1.27 | 0.01 | -0.01 | 0.02 | 2.62 | 2.50 | 2.47 | 0.02 | -0.10 | -0.05 | 1.438 | 0.881 | 118.71 | 14.4 |
| 13.4 | 1.17 | 1.30 | 1.32 | -0.01 | -0.01 | 0.05 | 2.59 | 2.51 | 2.36 | 0.04 | -0.09 | -0.09 | 1.424 | 0.873 | 118.59 | 14.2 |
| 13.5 | 1.12 | 1.21 | 1.39 | -0.06 | -0.01 | 0.10 | 2.53 | 2.45 | 2.39 | 0.01 | -0.12 | -0.08 | 1.412 | 0.870 | 119.00 | 14.1 |
| 13.6 | 1.08 | 1.18 | 1.31 | -0.05 | 0.04 | 0.13 | 2.50 | 2.35 | 2.44 | -0.05 | -0.12 | -0.04 | 1.396 | 0.870 | 119.93 | 14.1 |
| 13.7 | 1.06 | 1.21 | 1.27 | -0.01 | 0.06 | 0.11 | 2.45 | 2.31 | 2.36 | -0.08 | -0.09 | 0.00 | 1.384 | 0.858 | 119.07 | 13.8 |
| 13.8 | 1.02 | 1.20 | 1.31 | 0.03 | 0.06 | 0.09 | 2.46 | 2.32 | 2.36 | -0.09 | -0.06 | -0.01 | 1.383 | 0.860 | 120.28 | 13.9 |
| 13.9 | 0.92 | 1.17 | 1.28 | 0.06 | 0.04 | 0.12 | 2.42 | 2.29 | 2.40 | -0.06 | -0.04 | -0.02 | 1.369 | 0.866 | 121.96 | 14.0 |
| 14.0 | 0.87 | 1.16 | 1.22 | 0.06 | 0.02 | 0.14 | 2.35 | 2.28 | 2.40 | -0.03 | -0.03 | 0.03 | 1.354 | 0.866 | 122.88 | 14.0 |
| 14.1 | 0.79 | 1.13 | 1.17 | 0.05 | 0.00 | 0.09 | 2.28 | 2.29 | 2.41 | -0.02 | -0.03 | 0.07 | 1.337 | 0.870 | 124.37 | 14.1 |
| 14.2 | 0.78 | 1.04 | 1.11 | 0.03 | -0.03 | 0.07 | 2.13 | 2.28 | 2.42 | -0.02 | -0.05 | 0.03 | 1.314 | 0.866 | 124.67 | 14.0 |
| 14.3 | 0.85 | 1.00 | 1.01 | 0.03 | -0.03 | 0.09 | 2.06 | 2.20 | 2.42 | -0.03 | -0.09 | 0.05 | 1.299 | 0.856 | 124.12 | 13.7 |
| 14.4 | 0.87 | 1.00 | 0.88 | 0.01 | -0.01 | 0.07 | 2.08 | 2.15 | 2.33 | -0.05 | -0.13 | 0.05 | 1.284 | 0.853 | 124.42 | 13.6 |
| 14.5 | 0.82 | 0.99 | 0.85 | 0.04 | 0.02 | 0.07 | 2.06 | 2.12 | 2.21 | -0.10 | -0.14 | 0.06 | 1.263 | 0.842 | 123.78 | 13.3 |
| 14.6 | 0.79 | 1.00 | 0.85 | 0.11 | 0.05 | 0.07 | 1.99 | 2.08 | 2.12 | -0.09 | -0.14 | 0.07 | 1.250 | 0.826 | 122.30 | 13.0 |
| 14.7 | 0.80 | 0.98 | 0.86 | 0.14 | 0.08 | 0.05 | 1.92 | 2.08 | 2.05 | -0.05 | -0.12 | 0.09 | 1.242 | 0.812 | 121.00 | 12.7 |
| 14.8 | 0.83 | 0.94 | 0.89 | 0.14 | 0.08 | 0.02 | 1.88 | 2.05 | 2.00 | 0.00 | -0.11 | 0.08 | 1.236 | 0.800 | 120.03 | 12.4 |
| 14.9 | 0.83 | 0.92 | 0.92 | 0.11 | 0.10 | 0.02 | 1.86 | 1.99 | 1.98 | 0.02 | -0.11 | 0.07 | 1.230 | 0.789 | 119.23 | 12.1 |
| 15.0 | 0.84 | 0.95 | 0.92 | 0.08 | 0.13 | 0.01 | 1.82 | 1.94 | 1.97 | 0.02 | -0.09 | 0.06 | 1.228 | 0.777 | 118.08 | 11.8 |
| 15.1 | 0.85 | 0.98 | 0.91 | 0.09 | 0.14 | 0.01 | 1.81 | 1.94 | 1.93 | -0.01 | -0.04 | 0.05 | 1.228 | 0.771 | 117.93 | 11.7 |
| 15.2 | 0.83 | 0.98 | 0.94 | 0.12 | 0.11 | 0.02 | 1.79 | 1.95 | 1.89 | -0.01 | -0.02 | 0.05 | 1.226 | 0.766 | 118.02 | 11.6 |
| 15.3 | 0.82 | 0.95 | 0.96 | 0.15 | 0.11 | 0.01 | 1.74 | 1.94 | 1.91 | 0.01 | -0.03 | 0.06 | 1.223 | 0.763 | 118.28 | 11.5 |
| 15.4 | 0.83 | 0.93 | 0.94 | 0.16 | 0.12 | -0.01 | 1.70 | 1.93 | 1.94 | 0.06 | -0.01 | 0.04 | 1.218 | 0.762 | 118.95 | 11.5 |
| 15.5 | 0.85 | 0.90 | 0.89 | 0.14 | 0.12 | 0.01 | 1.65 | 1.92 | 1.91 | 0.10 | 0.02 | 0.03 | 1.205 | 0.758 | 119.12 | 11.4 |
| 15.6 | 0.87 | 0.88 | 0.88 | 0.13 | 0.10 | 0.03 | 1.62 | 1.87 | 1.88 | 0.13 | 0.04 | 0.05 | 1.198 | 0.748 | 118.21 | 11.1 |
| 15.7 | 0.91 | 0.87 | 0.86 | 0.10 | 0.06 | 0.02 | 1.58 | 1.85 | 1.84 | 0.16 | 0.05 | 0.09 | 1.193 | 0.738 | 117.39 | 10.9 |
| 15.8 | 0.95 | 0.84 | 0.87 | 0.05 | 0.02 | -0.04 | 1.58 | 1.82 | 1.81 | 0.16 | 0.04 | 0.08 | 1.190 | 0.730 | 116.84 | 10.6 |
| 15.9 | 0.96 | 0.83 | 0.85 | 0.02 | 0.00 | -0.05 | 1.58 | 1.75 | 1.80 | 0.14 | 0.01 | 0.05 | 1.184 | 0.722 | 116.36 | 10.5 |
| 16.0 | 0.97 | 0.87 | 0.83 | 0.01 | 0.01 | -0.05 | 1.55 | 1.69 | 1.75 | 0.13 | -0.03 | 0.03 | 1.179 | 0.705 | 114.32 | 10.1 |
| 16.1 | 1.03 | 0.92 | 0.86 | 0.00 | 0.03 | -0.04 | 1.54 | 1.70 | 1.69 | 0.13 | -0.04 | 0.01 | 1.189 | 0.690 | 112.58 | 9.7 |
| 16.2 | 1.07 | 0.92 | 0.91 | -0.02 | 0.03 | -0.03 | 1.57 | 1.69 | 1.67 | 0.11 | -0.04 | -0.01 | 1.198 | 0.686 | 112.61 | 9.6 |
| 16.3 | 1.09 | 0.95 | 0.92 | -0.02 | 0.04 | -0.01 | 1.59 | 1.69 | 1.68 | 0.11 | -0.07 | -0.03 | 1.206 | 0.686 | 113.27 | 9.6 |
| 16.4 | 1.09 | 0.94 | 0.94 | -0.04 | 0.07 | 0.02 | 1.61 | 1.71 | 1.68 | 0.10 | -0.08 | -0.02 | 1.209 | 0.688 | 114.39 | 9.7 |
| 16.5 | 1.10 | 0.92 | 0.94 | -0.04 | 0.12 | 0.05 | 1.63 | 1.68 | 1.70 | 0.09 | -0.08 | 0.00 | 1.210 | 0.691 | 115.54 | 9.8 |
| 16.6 | 1.08 | 0.94 | 0.91 | -0.06 | 0.15 | 0.05 | 1.67 | 1.64 | 1.69 | 0.07 | -0.03 | 0.03 | 1.205 | 0.691 | 116.19 | 9.8 |
| 17.0 | 1.08 | 0.99 | 1.00 | -0.02 | 0.11 | -0.03 | 1.74 | 1.67 | 1.58 | 0.04 | 0.08 | 0.04 | 1.220 | 0.681 | 117.34 | 9.5 |
| 17.5 | 0.92 | 0.92 | 1.06 | -0.01 | 0.01 | -0.07 | 1.75 | 1.75 | 1.80 | 0.11 | 0.10 | -0.01 | 1.220 | 0.724 | 128.38 | 10.5 |
| 18.0 | 0.83 | 0.85 | 0.77 | -0.10 | 0.08 | -0.02 | 1.63 | 1.74 | 1.84 | 0.11 | 0.10 | -0.02 | 1.169 | 0.742 | 135.39 | 11.0 |
| 18.5 | 0.92 | 0.76 | 0.71 | -0.19 | -0.06 | 0.01 | 1.65 | 1.71 | 1.75 | -0.06 | 0.11 | -0.02 | 1.156 | 0.736 | 137.96 | 11.0 |
| 19.0 | 0.92 | 0.69 | 0.68 | -0.03 | 0.01 | -0.02 | 1.75 | 1.72 | 1.68 | -0.10 | 0.01 | -0.05 | 1.150 | 0.747 | 143.85 | 11.2 |
| 19.5 | 0.76 | 0.66 | 0.67 | -0.01 | -0.07 | 0.00 | 1.94 | 1.71 | 1.75 | -0.01 | 0.01 | -0.07 | 1.146 | 0.786 | 155.39 | 12.3 |
| 20.0 | 0.35 | 0.49 | 0.43 | -0.02 | -0.02 | 0.03 | 1.91 | 1.81 | 1.84 | -0.04 | -0.04 | -0.05 | 1.078 | 0.860 | 174.33 | 14.7 |
| 20.5 | 0.15 | 0.26 | 0.15 | 0.01 | 0.03 | 0.09 | 1.61 | 1.62 | 1.56 | -0.07 | 0.03 | 0.03 | 0.947 | 0.844 | 175.36 | 15.9 |
| 21.0 | 0.11 | 0.20 | 0.09 | 0.04 | 0.00 | 0.04 | 1.43 | 1.41 | 1.40 | -0.04 | 0.02 | 0.03 | 0.881 | 0.802 | 170.63 | 15.7 |
| 21.5 | 0.15 | 0.15 | 0.15 | -0.01 | 0.00 | 0.04 | 1.19 | 1.23 | 1.19 | -0.02 | 0.02 | 0.04 | 0.824 | 0.729 | 158.89 | 14.6 |
| 22.0 | 0.22 | 0.22 | 0.21 | 0.03 | 0.01 | 0.00 | 1.10 | 1.17 | 1.11 | -0.03 | 0.03 | 0.05 | 0.826 | 0.683 | 152.28 | 13.1 |
| 22.5 | 0.24 | 0.14 | 0.21 | 0.00 | 0.00 | -0.02 | 1.03 | 1.08 | 1.02 | 0.01 | 0.04 | 0.04 | 0.792 | 0.657 | 149.94 | 13.0 |
| 23.0 | 0.25 | 0.18 | 0.25 | 0.01 | -0.01 | -0.03 | 1.01 | 0.94 | 0.97 | -0.02 | 0.03 | 0.00 | 0.782 | 0.622 | 144.93 | 12.2 |
| 23.5 | 0.20 | 0.21 | 0.24 | 0.03 | -0.03 | 0.00 | 0.92 | 0.84 | 0.88 | 0.02 | 0.03 | 0.00 | 0.750 | 0.588 | 140.07 | 12.0 |
| 24.0 | 0.26 | 0.27 | 0.27 | 0.00 | -0.06 | -0.01 | 0.82 | 0.76 | 0.82 | 0.02 | 0.00 | -0.01 | 0.746 | 0.536 | 130.50 | 10.6 |
| 24.5 | 0.27 | 0.33 | 0.30 | -0.01 | -0.03 | 0.00 | 0.78 | 0.74 | 0.77 | 0.02 | -0.02 | 0.02 | 0.748 | 0.510 | 126.77 | 9.8 |
| 25.0 | 0.30 | 0.35 | 0.35 | -0.01 | -0.01 | -0.01 | 0.77 | 0.74 | 0.75 | 0.02 | -0.04 | 0.01 | 0.760 | 0.496 | 125.62 | 9.1 |

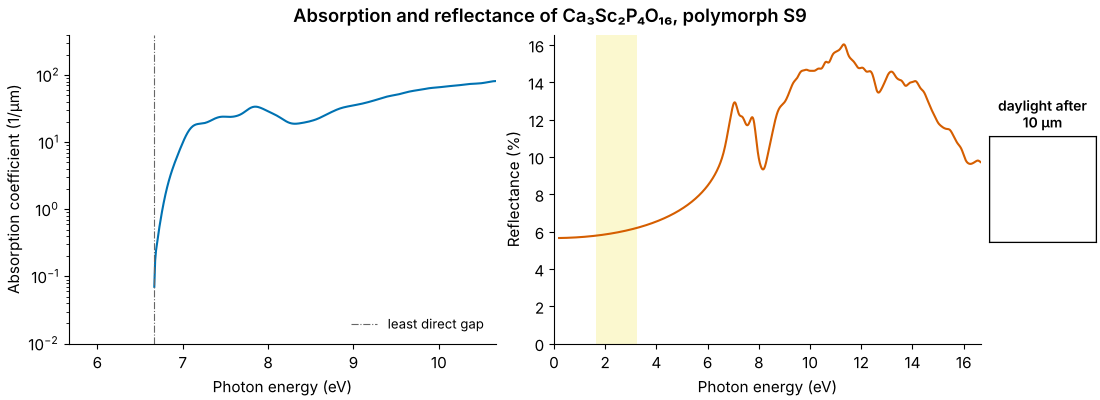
The absorption coefficient of the mean permittivity (left), and the reflectance face on as a mean over polarisations, smoothed by 0.05 eV (middle), moved up by 1.47 eV to HSE06's gap. Yellow marks the visible range. The square is the colour of daylight after 10 µm of the crystal, with no loss to reflection.

Daylight that has passed 10 µm of the crystal has the CIELAB coordinates L* 100, a* 0, b* 0, which is colourless. With no shift it has L* 100, a* 0, b* 0, which is colourless. Daylight and the eye are the CIE's standards, D65 and the observer of 1931.

These are the most prominent peaks of the mean ε₂ between bands below 17 eV, after smoothing by 0.1 eV. The shares are those of the transitions within 0.25 eV of each, by the shells on which they start and end.

| Energy (eV) | ε₂ | Largest shares |
| --- | --- | --- |
| 7.82 | 1.50 | O p → Sc d 82% |
| 11.28 | 3.05 | O p → Ca d 53%, O p → Sc d 22% and O p → O p 9% |

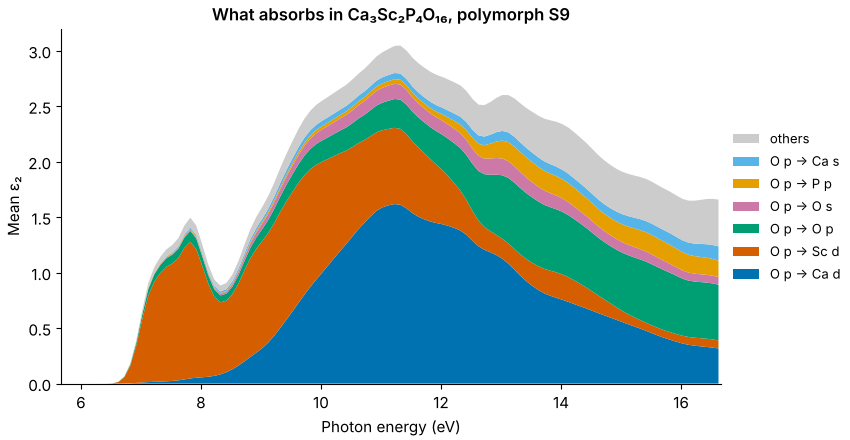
The mean ε₂, moved up by 1.47 eV to HSE06's gap, smoothed by 0.1 eV and split by the shells on which its transitions start and end. The shares are those at the coarser mesh's points, by the states' weights in the atoms' spheres.

#### Energy loss and films

A fast electron loses energy in proportion to −Im(1/ε), which peaks at a plasmon, where ε₁ passes through zero. A peak at which ε₁ stays far from zero comes from transitions between bands, and the main plasmon can lie above the range shown. Local fields, which are left out, move such peaks, and transitions above 30 eV count here only by their static part. The curve is highest near the end of its range, and isn't reliable there, since local fields can damp such a rise strongly and the calculated bands are running out.

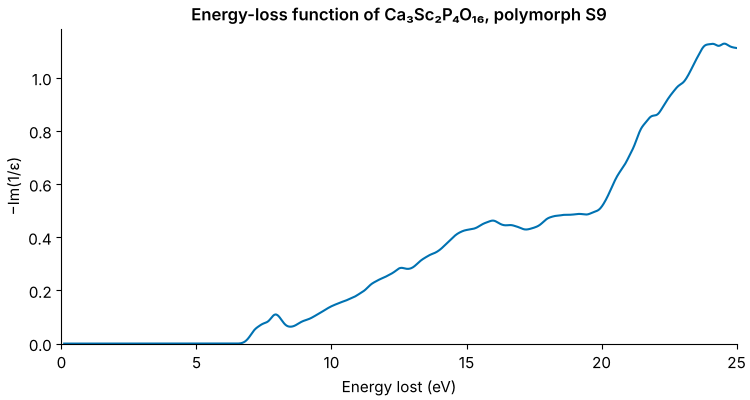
The loss function of the mean permittivity, as fast electrons would see it at small angles, moved up by 1.47 eV to HSE06's gap, smoothed by 0.1 eV.

A free-standing film of thickness d passes the share |(1 − r²) e^(iδ) / (1 − r² e^(2iδ))|² of the light, with r = (√ε − 1)/(√ε + 1) and δ = 2π √ε d/λ. The table gives it in %, for the mean permittivity.

| Wavelength (nm) | 50 nm | 200 nm | 1000 nm |
| --- | --- | --- | --- |
| 193 | 99.8 | 96.6 | 69.1 |
| 248 | 82.0 | 89.5 | 100.0 |
| 355 | 77.9 | 96.4 | 79.1 |
| 405 | 79.6 | 81.3 | 91.9 |
| 486 | 82.9 | 82.1 | 90.0 |
| 589 | 86.5 | 96.9 | 79.8 |
| 656 | 88.4 | 100.0 | 100.0 |
| 1064 | 94.8 | 81.5 | 99.1 |
| 1550 | 97.4 | 80.7 | 97.7 |
| 2500 | 99.0 | 88.1 | 85.7 |

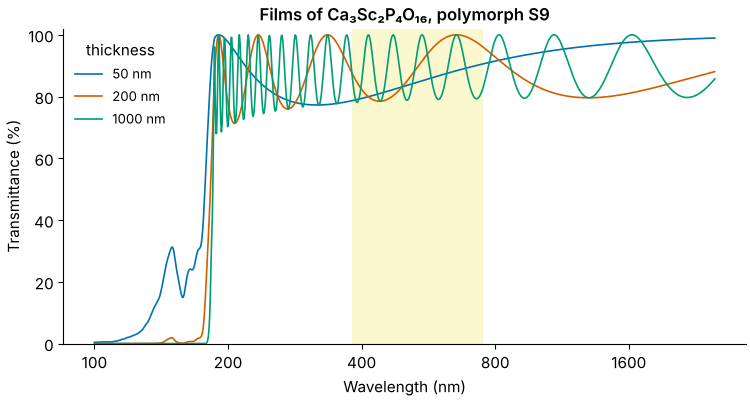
The transmittance of free-standing films of fine grains, with their interference fringes, moved up by 1.47 eV to HSE06's gap. Yellow marks the visible range.

#### Refractive index

Under the gap the principal indices are the roots of the tensor's eigenvalues, and the birefringence is the greatest less the least. The lattice's part, which lowers the index in the infrared, is left out.

| Wavelength (nm) | Least | Middle | Greatest | Mean | Birefringence |
| --- | --- | --- | --- | --- | --- |
| 193 | 1.872 | 1.891 | 1.897 | 1.887 | 0.026 |
| 248 | 1.725 | 1.738 | 1.742 | 1.735 | 0.017 |
| 355 | 1.662 | 1.672 | 1.676 | 1.670 | 0.014 |
| 405 | 1.650 | 1.661 | 1.664 | 1.658 | 0.014 |
| 486 | 1.639 | 1.649 | 1.653 | 1.647 | 0.013 |
| 589 | 1.632 | 1.642 | 1.645 | 1.639 | 0.013 |
| 656 | 1.629 | 1.638 | 1.642 | 1.636 | 0.013 |
| 1064 | 1.621 | 1.631 | 1.634 | 1.629 | 0.012 |
| 1550 | 1.619 | 1.628 | 1.631 | 1.626 | 0.012 |
| 2500 | 1.618 | 1.627 | 1.630 | 1.625 | 0.012 |
| 5000 | 1.617 | 1.626 | 1.629 | 1.624 | 0.012 |

The Abbe number is (n₅₈₉ − 1)/(n₄₈₆ − n₆₅₆) = 0.6394/0.01084 = 59. Infrared phonons and excitons, which are missing, would both lower it.

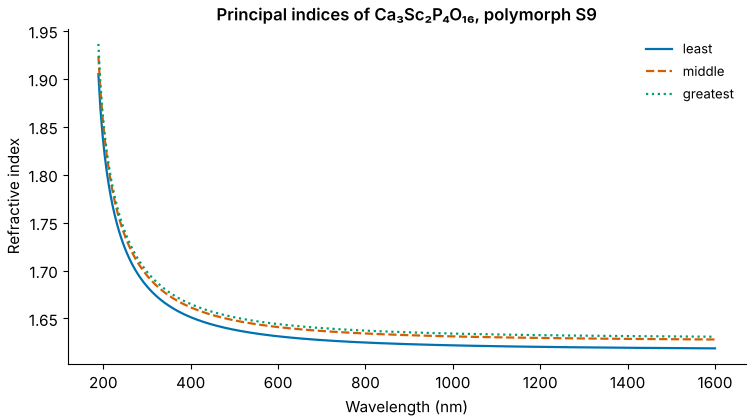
The three principal refractive indices where the crystal doesn't absorb by direct transitions, moved up by 1.47 eV to HSE06's gap. The lattice's part is left out.

Up to 5.00 eV the mean permittivity fits Sellmeier's form n² = 1.6692 + 0.9682 λ²/(λ² − 0.01709), with λ in µm, and misses by 2.5e-04 as a root mean square. From it come the group index, n − λ dn/dλ, and the dispersion of the group velocity, λ³/(2πc²) d²n/dλ². The lattice's part, which turns the dispersion negative in the infrared, is left out.

| Wavelength (nm) | Index | Group index | Dispersion (fs²/mm) |
| --- | --- | --- | --- |
| 248 | 1.735 | 2.032 | 570 |
| 355 | 1.670 | 1.775 | 236 |
| 405 | 1.658 | 1.734 | 186 |
| 486 | 1.647 | 1.697 | 140 |
| 589 | 1.639 | 1.672 | 107 |
| 656 | 1.636 | 1.662 | 93 |
| 1064 | 1.629 | 1.638 | 53 |
| 1550 | 1.626 | 1.630 | 36 |
| 2500 | 1.625 | 1.626 | 22 |

#### Excitons

The gap is indirect, so this is the exciton between the two band edges, and not the one that light makes directly. The band structure's run gave the edges' curvatures along x, y and z, as inverse masses in units of the free electron's: 0.199, 0.262, 0.000 for holes and 0.205, 0.273, 0.110 for electrons. Their means are 0.154 and 0.196, so the reduced mass is μ = 1/(0.154 + 0.196) = 2.860. With the electronic permittivity ε = 2.64, the hydrogen model binds an exciton by 13.606 eV × μ/ε² = 5595 meV, at a radius of 0.529 Å × ε/μ = 0.5 Å. That radius is under 8 Å, the least at which the model is trusted here, so the number only says that the exciton is tightly bound.

#### Error bars

Each value was found again from the coarser mesh's spectrum, and with the gap raised by its own error bar. Its error bar is the root of the sum of the two changes' squares. That covers the sampling of the Brillouin zone alone. The last column has each value with r²SCAN+rVV10's own gap, and so shows how much it hangs on the functional. Neither covers excitons, local fields or the lattice's motion.

|  | Finer mesh | Coarser mesh | Gap raised by its error bar | ± | With no shift |
| --- | --- | --- | --- | --- | --- |
| Mean electronic permittivity after the shift | 2.637 | 2.637 | 2.624 | 0.013 | 2.849 |
| Least principal permittivity | 2.614 | 2.614 | 2.601 | 0.013 | 2.821 |
| Greatest principal permittivity | 2.653 | 2.654 | 2.640 | 0.013 | 2.867 |
| Mean index at 589 nm | 1.6394 | 1.6395 | 1.6350 | 0.0044 | 1.7122 |
| Birefringence at 589 nm without local fields | 0.0128 | 0.0128 | 0.0126 | 0.0001 | 0.0154 |
| Abbe number | 59.0 | 59.0 | 60.4 | 1.4 | 40.4 |
| Energy at which absorption first reaches 1 per µm (eV) | 6.762 | 6.761 | 6.866 | 0.104 | 5.305 |
| Absorption 0.5 eV above the least direct gap (1/µm) | 18.56 | 18.42 | 18.85 | 0.32 | 14.61 |
| Absorption 1 eV above the least direct gap (1/µm) | 25.57 | 25.91 | 25.93 | 0.49 | 20.44 |
| Reflectance at 589 nm (%) | 5.87 | 5.87 | 5.81 | 0.06 | 6.90 |

The error bar of HSE06's gaps is the 0.1046 eV between its two meshes, and covers the mesh alone.

#### Limits

The shift rests on HSE06. Another hybrid can give another gap, which the error bars don't cover.

The exciton's radius is too small for the hydrogen model, so its binding is only a rough size.

Local fields differ between the axes, so they can change the birefringence by far more than its error bar here. A self-consistent response to a field includes them, and this spectrum doesn't.

Gaussians at a few k-points give the absorption just above the edge as separate bumps, and what they spill under the least direct gap is cut from ε₂ but kept in ε₁. So the onset and any thin film's efficiency are rough.



Further known sources of error: the limited number of empty bands.

## Carrier masses of Ca3Sc2P4O16 (S9)

The bands are VASP's, in r²SCAN, with a Hubbard U where the polymorph has one.

The values are those of state S9, which stands for the polymorph.

### The bands

The cell, in Å, is the one relaxed in r²SCAN+rVV10, with 50 atoms. Tensors below are in its Cartesian frame, directions in square brackets are the nearest short multiples of its vectors, within 8°, and k-points are fractions of its reciprocal vectors.

```
    6.4262     0.0057    -0.0068
    1.2392     6.4299     0.0016
    1.2727     0.4005    15.4810
```

The density was found in r²SCAN without spin–orbit coupling, in VASP, with plane waves to 500 eV on a 4×4×2 mesh. rVV10, which serves the forces, is left out.

VASP printed these iterations, with the energy, its change and the residuals:

```
       N       E                     dE             d eps       ncg     rms          rms(c)
DAV:   1    -0.548302920069E+03   -0.54830E+03   -0.11925E+01 14384   0.172E+01    0.422E+00
DAV:   2    -0.548129270278E+03    0.17365E+00   -0.11672E+00 15608   0.758E+00    0.257E+00
DAV:   3    -0.548112754034E+03    0.16516E-01   -0.28833E-01 16160   0.222E+00    0.192E+00
DAV:   4    -0.548115682091E+03   -0.29281E-02   -0.62033E-02 15512   0.126E+00    0.779E-01
DAV:   5    -0.548111091264E+03    0.45908E-02   -0.15119E-02 15320   0.655E-01    0.252E-01
DAV:   6    -0.548111294209E+03   -0.20294E-03   -0.61989E-03 14736   0.430E-01    0.123E-01
DAV:   7    -0.548111385263E+03   -0.91054E-04   -0.77493E-04 12056   0.123E-01    0.940E-02
DAV:   8    -0.548111317146E+03    0.68116E-04   -0.94759E-05  6960   0.960E-02    0.694E-02
DAV:   9    -0.548111298012E+03    0.19134E-04   -0.66728E-04 11608   0.120E-01    0.360E-02
DAV:  10    -0.548111249980E+03    0.48032E-04   -0.85558E-05  6960   0.950E-02    0.223E-02
DAV:  11    -0.548111248748E+03    0.12321E-05   -0.37682E-05  6960   0.570E-02
   1 F= -.54811125E+03 E0= -.54811125E+03  d E =-.162867E-21
```

Transport needs the bands' slopes within a few kT of each edge, which a uniform mesh smooths over where a valley is narrow. So the levels were found on an 8×6×4 mesh. No band bends sharply enough near an edge to need a finer spacing there. The mesh has 100 distinct k-points. 24 valence and 13 conduction bands come within 1.2 eV of the edges, and BoltzTraP2 fitted each by a Fourier series that reaches 114 Å in real space. The density, the levels and the fit took 3825 s on 16 CPUs (AMD EPYC).

These are the levels in eV that VASP returned at those k-points, beginning with the nearest to either edge. V1 is the highest valence level and C1 the lowest conduction level.

| k | V3 | V2 | V1 | C1 | C2 | C3 |
| --- | --- | --- | --- | --- | --- | --- |
| (0.5, 0.5, 0.5) | 2.7950 | 2.8291 | 2.9339 | 8.1330 | 8.1799 | 8.2565 |
| (0.5, 0, 0) | 2.7591 | 2.7706 | 2.9543 | 8.2068 | 8.2343 | 8.2510 |
| (0.5, 0, 0.25) | 2.7558 | 2.7719 | 2.9542 | 8.2020 | 8.2380 | 8.2518 |
| (0.5, 0, 0.5) | 2.7534 | 2.7723 | 2.9541 | 8.1981 | 8.2404 | 8.2530 |
| (0.5, 0.5, 0.25) | 2.7931 | 2.8302 | 2.9344 | 8.1369 | 8.1764 | 8.2566 |
| (0.375, 0, −0.25) | 2.7610 | 2.7787 | 2.9462 | 8.2042 | 8.2443 | 8.2606 |
| (0.375, 0, 0) | 2.7571 | 2.7839 | 2.9460 | 8.2086 | 8.2385 | 8.2633 |
| (0.375, 0, 0.5) | 2.7559 | 2.7800 | 2.9460 | 8.2023 | 8.2421 | 8.2652 |
| (0.375, 0, 0.25) | 2.7515 | 2.7848 | 2.9459 | 8.2065 | 8.2374 | 8.2673 |
| (0.5, 0.5, 0) | 2.7913 | 2.8313 | 2.9348 | 8.1418 | 8.1717 | 8.2574 |
| (0.375, 0.5, 0.5) | 2.7899 | 2.8256 | 2.9260 | 8.1442 | 8.1868 | 8.2643 |
| (0.375, 0.167, 0) | 2.7877 | 2.8061 | 2.9427 | 8.1986 | 8.2203 | 8.2636 |
| (0.375, 0.167, −0.25) | 2.7873 | 2.8078 | 2.9427 | 8.1926 | 8.2272 | 8.2618 |
| (0.375, 0.167, 0.25) | 2.7890 | 2.8034 | 2.9424 | 8.1935 | 8.2247 | 8.2651 |
| (0.375, 0.167, 0.5) | 2.7885 | 2.8053 | 2.9423 | 8.1890 | 8.2301 | 8.2634 |
| (0.375, 0.333, 0) | 2.7928 | 2.8297 | 2.9403 | 8.1650 | 8.1920 | 8.2659 |
| (0.375, 0.333, −0.25) | 2.7952 | 2.8290 | 2.9401 | 8.1595 | 8.1978 | 8.2661 |
| (0.375, 0.333, 0.25) | 2.7945 | 2.8283 | 2.9399 | 8.1607 | 8.1970 | 8.2661 |
| (0.375, 0.333, 0.5) | 2.7970 | 2.8276 | 2.9396 | 8.1563 | 8.2015 | 8.2664 |
| (0.375, 0.5, −0.25) | 2.7888 | 2.8267 | 2.9264 | 8.1478 | 8.1823 | 8.2644 |
| (0.375, 0.5, 0.25) | 2.7871 | 2.8266 | 2.9265 | 8.1481 | 8.1834 | 8.2669 |
| (0.5, 0.167, 0) | 2.7699 | 2.8064 | 2.9353 | 8.1993 | 8.2214 | 8.2533 |
| (0.5, 0.167, −0.25) | 2.7697 | 2.8082 | 2.9351 | 8.1942 | 8.2278 | 8.2525 |
| (0.5, 0.167, 0.25) | 2.7746 | 2.8009 | 2.9350 | 8.1933 | 8.2265 | 8.2547 |
| (0.5, 0.167, 0.5) | 2.7738 | 2.8030 | 2.9348 | 8.1895 | 8.2313 | 8.2539 |
| (0.375, 0.5, 0) | 2.7861 | 2.8278 | 2.9269 | 8.1529 | 8.1775 | 8.2679 |
| (0.5, 0.333, 0.5) | 2.7982 | 2.8159 | 2.9273 | 8.1563 | 8.1996 | 8.2585 |
| (0.25, 0.167, 0) | 2.7925 | 2.8198 | 2.9289 | 8.2048 | 8.2303 | 8.2866 |
| (0.25, 0.167, 0.25) | 2.7923 | 2.8189 | 2.9289 | 8.2016 | 8.2345 | 8.2877 |
| (0.25, 0.167, 0.5) | 2.7942 | 2.8177 | 2.9289 | 8.1982 | 8.2362 | 8.2880 |
| (0.25, 0.167, −0.25) | 2.7942 | 2.8187 | 2.9289 | 8.2006 | 8.2325 | 8.2870 |
| (0.5, 0.333, 0) | 2.7942 | 2.8193 | 2.9282 | 8.1663 | 8.1893 | 8.2565 |
| (0.5, 0.333, −0.25) | 2.7955 | 2.8187 | 2.9279 | 8.1606 | 8.1959 | 8.2575 |
| (0.5, 0.333, 0.25) | 2.7965 | 2.8168 | 2.9276 | 8.1604 | 8.1947 | 8.2573 |
| (0.25, 0.333, 0.25) | 2.7943 | 2.8323 | 2.9261 | 8.1741 | 8.2108 | 8.2881 |
| (0.25, 0.333, 0) | 2.7936 | 2.8324 | 2.9258 | 8.1765 | 8.2062 | 8.2892 |
| (0.25, 0.333, 0.5) | 2.7953 | 2.8321 | 2.9254 | 8.1708 | 8.2132 | 8.2871 |
| (0.25, 0.333, −0.25) | 2.7945 | 2.8322 | 2.9252 | 8.1727 | 8.2088 | 8.2883 |
| (0.25, 0.5, 0.5) | 2.7787 | 2.8182 | 2.9066 | 8.1626 | 8.2052 | 8.2853 |
| (0.25, 0, 0.5) | 2.7605 | 2.7946 | 2.9243 | 8.2111 | 8.2481 | 8.2926 |
| (0.25, 0, 0.25) | 2.7557 | 2.7985 | 2.9241 | 8.2129 | 8.2473 | 8.2939 |
| (0.25, 0, −0.25) | 2.7620 | 2.7975 | 2.9240 | 8.2117 | 8.2499 | 8.2877 |
| (0.25, 0, 0) | 2.7584 | 2.8012 | 2.9237 | 8.2135 | 8.2492 | 8.2889 |
| (0.25, 0.5, 0.25) | 2.7768 | 2.8185 | 2.9071 | 8.1644 | 8.2033 | 8.2919 |
| (0.25, 0.5, −0.25) | 2.7798 | 2.8187 | 2.9059 | 8.1644 | 8.2009 | 8.2843 |
| (0.25, 0.5, 0) | 2.7778 | 2.8190 | 2.9065 | 8.1665 | 8.1987 | 8.2902 |
| (0.125, 0.5, 0.25) | 2.7744 | 2.8157 | 2.8852 | 8.1718 | 8.2213 | 8.3151 |
| (0.125, 0.5, 0.5) | 2.7785 | 2.8161 | 2.8840 | 8.1718 | 8.2213 | 8.3098 |
| (0.125, 0.5, −0.25) | 2.7866 | 2.8147 | 2.8818 | 8.1719 | 8.2193 | 8.3051 |
| (0.375, −0.333, 0.5) | 2.7797 | 2.8145 | 2.9007 | 8.1719 | 8.2114 | 8.2684 |
| (0.125, 0.5, 0) | 2.7834 | 2.8142 | 2.8831 | 8.1720 | 8.2190 | 8.3076 |
| (0.375, −0.167, 0) | 2.7498 | 2.8096 | 2.9148 | 8.2042 | 8.2351 | 8.2660 |
| (0.375, −0.167, 0.25) | 2.7529 | 2.8096 | 2.9147 | 8.2026 | 8.2355 | 8.2689 |
| (0.375, −0.167, −0.25) | 2.7531 | 2.8036 | 2.9146 | 8.2001 | 8.2402 | 8.2639 |
| (0.375, −0.167, 0.5) | 2.7563 | 2.8034 | 2.9145 | 8.1988 | 8.2399 | 8.2670 |
| (0, 0.5, 0) | 2.7903 | 2.8236 | 2.8703 | 8.1734 | 8.2254 | 8.3141 |
| (0, 0.5, 0.25) | 2.7893 | 2.8247 | 2.8704 | 8.1736 | 8.2259 | 8.3173 |
| (0, 0.5, 0.5) | 2.7882 | 2.8258 | 2.8707 | 8.1740 | 8.2263 | 8.3238 |
| (0.375, −0.333, −0.25) | 2.7793 | 2.8149 | 2.9011 | 8.1748 | 8.2075 | 8.2663 |
| (0.375, −0.333, 0.25) | 2.7780 | 2.8172 | 2.9012 | 8.1755 | 8.2069 | 8.2706 |
| (0.375, −0.333, 0) | 2.7777 | 2.8175 | 2.9017 | 8.1798 | 8.2016 | 8.2683 |
| (0.125, 0.333, 0.5) | 2.7902 | 2.8283 | 2.8891 | 8.1837 | 8.2280 | 8.3103 |
| (0.125, 0.333, −0.25) | 2.7962 | 2.8252 | 2.8876 | 8.1840 | 8.2249 | 8.3104 |
| (0.25, −0.333, 0.5) | 2.7612 | 2.7978 | 2.8847 | 8.1844 | 8.2323 | 8.2943 |
| (0.125, 0.333, 0.25) | 2.7884 | 2.8286 | 2.8905 | 8.1845 | 8.2286 | 8.3121 |
| (0.25, −0.333, −0.25) | 2.7639 | 2.8006 | 2.8841 | 8.1849 | 8.2305 | 8.2907 |
| (0.125, 0.333, 0) | 2.7942 | 2.8257 | 2.8891 | 8.1850 | 8.2256 | 8.3122 |
| (0.25, −0.333, 0.25) | 2.7597 | 2.7999 | 2.8858 | 8.1851 | 8.2299 | 8.2985 |
| (0.25, −0.333, 0) | 2.7624 | 2.8026 | 2.8852 | 8.1856 | 8.2281 | 8.2942 |
| (0.125, −0.333, 0) | 2.7614 | 2.7951 | 2.8764 | 8.1879 | 8.2426 | 8.3158 |
| (0, 0.333, 0) | 2.7805 | 2.8197 | 2.8640 | 8.1883 | 8.2396 | 8.3224 |
| (0, 0.333, −0.25) | 2.7839 | 2.8165 | 2.8638 | 8.1886 | 8.2386 | 8.3226 |
| (0.125, −0.333, 0.25) | 2.7520 | 2.7922 | 2.8773 | 8.1886 | 8.2426 | 8.3198 |
| (0, 0.333, 0.25) | 2.7786 | 2.8228 | 2.8637 | 8.1888 | 8.2408 | 8.3239 |
| (0.125, −0.333, −0.25) | 2.7656 | 2.7965 | 2.8746 | 8.1888 | 8.2435 | 8.3152 |
| (0, 0.333, 0.5) | 2.7814 | 2.8200 | 2.8635 | 8.1892 | 8.2397 | 8.3242 |
| (0.125, −0.333, 0.5) | 2.7603 | 2.7932 | 2.8756 | 8.1894 | 8.2435 | 8.3194 |
| (0.25, −0.167, 0.25) | 2.7448 | 2.7971 | 2.8948 | 8.2081 | 8.2513 | 8.2987 |
| (0.25, −0.167, 0) | 2.7421 | 2.8014 | 2.8943 | 8.2082 | 8.2530 | 8.2938 |
| (0.25, −0.167, 0.5) | 2.7443 | 2.7922 | 2.8937 | 8.2075 | 8.2529 | 8.2959 |
| (0.25, −0.167, −0.25) | 2.7404 | 2.7972 | 2.8933 | 8.2076 | 8.2550 | 8.2908 |
| (0.125, 0.167, 0.25) | 2.7879 | 2.8256 | 2.8918 | 8.2088 | 8.2475 | 8.3107 |
| (0.125, 0.167, 0) | 2.7920 | 2.8249 | 2.8909 | 8.2105 | 8.2447 | 8.3093 |
| (0.125, 0.167, 0.5) | 2.7875 | 2.8248 | 2.8907 | 8.2074 | 8.2454 | 8.3131 |
| (0.125, 0.167, −0.25) | 2.7917 | 2.8242 | 2.8898 | 8.2089 | 8.2426 | 8.3118 |
| (0.125, 0, 0.25) | 2.7636 | 2.8056 | 2.8889 | 8.2179 | 8.2552 | 8.3167 |
| (0.125, 0, 0.5) | 2.7635 | 2.8052 | 2.8886 | 8.2182 | 8.2528 | 8.3186 |
| (0.125, 0, 0) | 2.7693 | 2.8087 | 2.8881 | 8.2180 | 8.2574 | 8.3108 |
| (0.125, 0, −0.25) | 2.7688 | 2.8083 | 2.8879 | 8.2180 | 8.2548 | 8.3127 |
| (0.125, −0.167, 0) | 2.7507 | 2.7926 | 2.8751 | 8.2112 | 8.2616 | 8.3161 |
| (0.125, −0.167, 0.25) | 2.7481 | 2.7865 | 2.8751 | 8.2114 | 8.2590 | 8.3214 |
| (0.125, −0.167, −0.25) | 2.7473 | 2.7930 | 2.8731 | 8.2116 | 8.2615 | 8.3154 |
| (0, 0.167, 0.5) | 2.7679 | 2.8185 | 2.8517 | 8.2119 | 8.2544 | 8.3261 |
| (0.125, −0.167, 0.5) | 2.7446 | 2.7867 | 2.8732 | 8.2119 | 8.2592 | 8.3211 |
| (0, 0.167, 0.25) | 2.7671 | 2.8213 | 2.8531 | 8.2121 | 8.2577 | 8.3221 |
| (0, 0.167, −0.25) | 2.7721 | 2.8165 | 2.8529 | 8.2121 | 8.2536 | 8.3249 |
| (0, 0.167, 0) | 2.7706 | 2.8195 | 2.8543 | 8.2122 | 8.2566 | 8.3211 |
| (0, 0, 0) | 2.7861 | 2.8208 | 2.8479 | 8.2194 | 8.2597 | 8.3184 |
| (0, 0, 0.25) | 2.7827 | 2.8218 | 2.8471 | 8.2198 | 8.2567 | 8.3235 |
| (0, 0, 0.5) | 2.7791 | 2.8227 | 2.8465 | 8.2204 | 8.2540 | 8.3279 |

BoltzTraP2 returned 2.9543 eV for the valence band's top and 8.1331 eV for the conduction band's bottom. Their difference is a gap of 5.179 eV, against 5.173 eV in the run that relaxed the cell, which had rVV10 and other settings. A semilocal gap is too narrow, and a hybrid functional widens it by mixing in exact exchange. In separate runs in our DFT code, the dielectric-dependent hybrid of r²SCAN made this state's gap 3.575 eV wider than r²SCAN did, so for transport the two sides were moved that much further apart. That matters only for carriers that heat excites across it, and leaves the masses as they are.

A series can swing between its points, so 40 further k-points beside the edges were calculated and kept out of the fit:

| k | V1 calculated | V1 fitted | C1 calculated | C1 fitted |
| --- | --- | --- | --- | --- |
| (0.384, −0.005, 0.011) | 2.9467 | 2.9467 | 8.2084 | 8.2084 |
| (0.381, 0.026, −0.028) | 2.9481 | 2.9484 | 8.2078 | 8.2078 |
| (0.351, 0.016, 0.071) | 2.9438 | 2.9437 | 8.2096 | 8.2093 |
| (0.331, 0.068, −0.057) | 2.9425 | 2.9425 | 8.2081 | 8.2081 |
| (0.384, −0.005, 0.261) | 2.9466 | 2.9466 | 8.2058 | 8.2059 |
| (0.381, 0.026, 0.222) | 2.9479 | 2.9482 | 8.2061 | 8.2060 |
| (0.351, 0.016, 0.321) | 2.9439 | 2.9437 | 8.2058 | 8.2059 |
| (0.331, 0.068, 0.193) | 2.9423 | 2.9423 | 8.2075 | 8.2070 |
| (0.384, 0.495, 0.261) | 2.9282 | 2.9282 | 8.1462 | 8.1463 |
| (0.381, −0.474, 0.222) | 2.9234 | 2.9233 | 8.1500 | 8.1502 |
| (0.351, −0.484, 0.321) | 2.9206 | 2.9204 | 8.1515 | 8.1513 |
| (0.331, −0.432, 0.193) | 2.9083 | 2.9078 | 8.1634 | 8.1634 |
| (0.384, 0.495, −0.489) | 2.9277 | 2.9277 | 8.1425 | 8.1426 |
| (0.381, −0.474, 0.472) | 2.9229 | 2.9227 | 8.1457 | 8.1456 |
| (0.351, −0.484, −0.429) | 2.9202 | 2.9201 | 8.1496 | 8.1495 |
| (0.331, −0.432, 0.443) | 2.9078 | 2.9072 | 8.1594 | 8.1593 |
| (−0.491, −0.005, 0.011) | 2.9543 | 2.9543 | 8.2068 | 8.2068 |
| (−0.493, 0.026, −0.028) | 2.9536 | 2.9535 | 8.2067 | 8.2066 |
| (0.476, 0.016, 0.071) | 2.9540 | 2.9540 | 8.2064 | 8.2063 |
| (0.456, 0.068, −0.057) | 2.9510 | 2.9513 | 8.2053 | 8.2052 |
| (−0.491, −0.005, 0.261) | 2.9542 | 2.9542 | 8.2015 | 8.2016 |
| (−0.493, 0.026, 0.222) | 2.9535 | 2.9534 | 8.2024 | 8.2025 |
| (0.476, 0.016, 0.321) | 2.9538 | 2.9539 | 8.2004 | 8.2005 |
| (0.456, 0.068, 0.193) | 2.9507 | 2.9511 | 8.2026 | 8.2027 |
| (−0.491, −0.005, −0.489) | 2.9541 | 2.9541 | 8.1981 | 8.1981 |
| (−0.493, 0.026, 0.472) | 2.9533 | 2.9533 | 8.1981 | 8.1981 |
| (0.476, 0.016, −0.429) | 2.9538 | 2.9539 | 8.1983 | 8.1984 |
| (0.456, 0.068, 0.443) | 2.9506 | 2.9510 | 8.1970 | 8.1972 |
| (−0.491, 0.495, 0.011) | 2.9347 | 2.9347 | 8.1419 | 8.1419 |
| (−0.493, −0.474, −0.028) | 2.9348 | 2.9348 | 8.1423 | 8.1424 |
| (0.476, −0.484, 0.071) | 2.9338 | 2.9339 | 8.1422 | 8.1424 |
| (0.456, −0.432, −0.057) | 2.9283 | 2.9281 | 8.1498 | 8.1498 |
| (−0.491, 0.495, 0.261) | 2.9342 | 2.9343 | 8.1367 | 8.1367 |
| (−0.493, −0.474, 0.222) | 2.9344 | 2.9345 | 8.1382 | 8.1383 |
| (0.476, −0.484, 0.321) | 2.9332 | 2.9333 | 8.1362 | 8.1362 |
| (0.456, −0.432, 0.193) | 2.9281 | 2.9279 | 8.1465 | 8.1469 |
| (−0.491, 0.495, −0.489) | 2.9338 | 2.9338 | 8.1332 | 8.1331 |
| (−0.493, −0.474, 0.472) | 2.9339 | 2.9339 | 8.1337 | 8.1337 |
| (0.476, −0.484, −0.429) | 2.9330 | 2.9330 | 8.1344 | 8.1343 |
| (0.456, −0.432, 0.443) | 2.9273 | 2.9272 | 8.1411 | 8.1413 |

Over all the bands, weighted by how near each level is to its edge, the root mean square miss is 0.6 meV. The series doesn't overshoot the calculated edges.

### Valleys and band edges

A valley is a minimum of a band's distance from the gap. Minima with a barrier of under 15 meV between them count as one valley, which is placed at a point of symmetry if it holds one, and its depth is that of its lowest point. These lie within 0.3 eV of their edge. Copies are those that symmetry makes, less any that are joined in that way, and more copies or bands hold more carriers at the same energy.

| Carriers | k | Depth (eV) | Copies | Bands |
| --- | --- | --- | --- | --- |
| holes | (0.5, 0, 0) | 0.000 | 1 | 1 |
| holes | (0.5, 0.5, 0) | 0.121 | 1 | 1 |
| holes | (0.5, 0.5, 0.5) | 0.155 | 1 | 1 |
| holes | (0, 0, 0) | 0.185 | 1 | 1 |
| holes | (0, 0, 0.5) | 0.283 | 1 | 1 |
| electrons | (0.5, 0.5, 0.5) | 0.000 | 1 | 1 |
| electrons | (0.5, 0.5, 0) | 0.039 | 1 | 1 |
| electrons | (0.5, 0, 0) | 0.118 | 1 | 1 |
| electrons | (0.5, 0.5, 0) | 0.150 | 1 | 1 |
| electrons | (0.5, 0.5, 0.5) | 0.200 | 1 | 1 |
| electrons | (0.5, 0.5, 0.5) | 0.226 | 1 | 1 |
| electrons | (0.5, 0.5, 0) | 0.281 | 1 | 1 |

The highest valence band is 0.11 eV wide among the calculated points, and the lowest conduction band 0.09 eV.

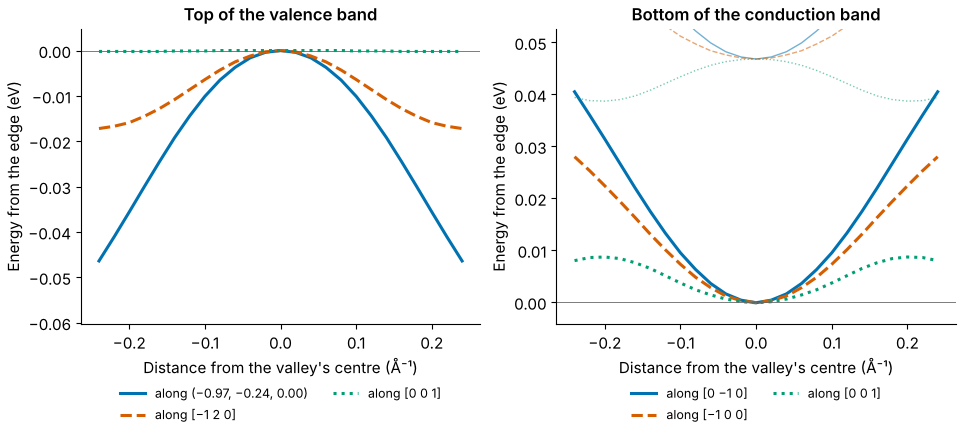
The interpolated bands of Ca3Sc2P4O16 (S9) near each edge, in r²SCAN, along the three principal axes of that side's conductivity. Thick lines are the band at the edge, and thin ones any of the next three that come into view. The two panels have their own scales.

The band at the holes' edge, in eV from that edge, through k = (0.5, 0, 0):

| Distance (Å⁻¹) | Along (−0.97, −0.24, 0.00) | Along [−1 2 0] | Along [0 0 1] |
| --- | --- | --- | --- |
| −0.24 | −0.0464 | −0.0172 | −0.0002 |
| −0.22 | −0.0411 | −0.0167 | −0.0002 |
| −0.20 | −0.0356 | −0.0159 | −0.0002 |
| −0.18 | −0.0300 | −0.0145 | −0.0002 |
| −0.16 | −0.0245 | −0.0128 | −0.0002 |
| −0.14 | −0.0192 | −0.0108 | −0.0001 |
| −0.12 | −0.0144 | −0.0086 | −0.0001 |
| −0.10 | −0.0101 | −0.0064 | −0.0001 |
| −0.08 | −0.0065 | −0.0043 | 0.0000 |
| −0.06 | −0.0037 | −0.0025 | 0.0000 |
| −0.04 | −0.0016 | −0.0012 | 0.0000 |
| −0.02 | −0.0004 | −0.0003 | 0.0000 |
| 0.00 | 0.0000 | 0.0000 | 0.0000 |
| 0.02 | −0.0004 | −0.0003 | 0.0000 |
| 0.04 | −0.0016 | −0.0012 | 0.0000 |
| 0.06 | −0.0037 | −0.0025 | 0.0000 |
| 0.08 | −0.0065 | −0.0043 | 0.0000 |
| 0.10 | −0.0101 | −0.0064 | −0.0001 |
| 0.12 | −0.0144 | −0.0086 | −0.0001 |
| 0.14 | −0.0192 | −0.0108 | −0.0001 |
| 0.16 | −0.0245 | −0.0128 | −0.0002 |
| 0.18 | −0.0300 | −0.0145 | −0.0002 |
| 0.20 | −0.0356 | −0.0159 | −0.0002 |
| 0.22 | −0.0411 | −0.0167 | −0.0002 |
| 0.24 | −0.0464 | −0.0172 | −0.0002 |

Its rise is its mean move away from the gap at ±0.04 Å⁻¹, and a parabola has m/mₑ = 3.81 eV Å² × k² over that rise. These masses are the fitted series' at this one point, and the next section's average over all the warm carriers.

| Along | Rise (meV) | Mass (mₑ) |
| --- | --- | --- |
| (−0.97, −0.24, 0.00) | 1.60 | 3.8 |
| [−1 2 0] | 1.20 | 5.1 |
| [0 0 1] | 0.00 | flat |

The band at the electrons' edge, in eV from that edge, through k = (0.5, 0.5, 0.5):

| Distance (Å⁻¹) | Along [0 −1 0] | Along [−1 0 0] | Along [0 0 1] |
| --- | --- | --- | --- |
| −0.24 | 0.0405 | 0.0280 | 0.0080 |
| −0.22 | 0.0360 | 0.0253 | 0.0086 |
| −0.20 | 0.0314 | 0.0224 | 0.0087 |
| −0.18 | 0.0267 | 0.0194 | 0.0084 |
| −0.16 | 0.0220 | 0.0163 | 0.0076 |
| −0.14 | 0.0175 | 0.0131 | 0.0065 |
| −0.12 | 0.0133 | 0.0101 | 0.0051 |
| −0.10 | 0.0095 | 0.0073 | 0.0037 |
| −0.08 | 0.0063 | 0.0048 | 0.0024 |
| −0.06 | 0.0036 | 0.0028 | 0.0014 |
| −0.04 | 0.0016 | 0.0012 | 0.0006 |
| −0.02 | 0.0004 | 0.0003 | 0.0001 |
| 0.00 | −0.0001 | −0.0001 | −0.0001 |
| 0.02 | 0.0004 | 0.0003 | 0.0001 |
| 0.04 | 0.0016 | 0.0012 | 0.0006 |
| 0.06 | 0.0036 | 0.0028 | 0.0014 |
| 0.08 | 0.0063 | 0.0048 | 0.0024 |
| 0.10 | 0.0095 | 0.0073 | 0.0037 |
| 0.12 | 0.0133 | 0.0101 | 0.0051 |
| 0.14 | 0.0175 | 0.0131 | 0.0065 |
| 0.16 | 0.0220 | 0.0163 | 0.0076 |
| 0.18 | 0.0267 | 0.0194 | 0.0084 |
| 0.20 | 0.0314 | 0.0224 | 0.0087 |
| 0.22 | 0.0360 | 0.0253 | 0.0086 |
| 0.24 | 0.0405 | 0.0280 | 0.0080 |

Its rises and masses are found in the same way.

| Along | Rise (meV) | Mass (mₑ) |
| --- | --- | --- |
| [0 −1 0] | 1.70 | 3.6 |
| [−1 0 0] | 1.30 | 4.7 |
| [0 0 1] | 0.70 | 8.7 |

### Effective masses

The mass that counts for conduction averages over every valley and band that the carriers occupy. With one time τ between collisions, σ = ne²τ/m, so the calculated σ/τ and n give the tensor 1/m without any knowledge of τ.

For holes at 300 K, BoltzTraP2 returned these densities and conductivities, with σ/τ in 10¹⁶ S/(m s):

| Fermi level into the band (eV) | Holes per cm³ | xx | xy | xz | yy | yz | zz |
| --- | --- | --- | --- | --- | --- | --- | --- |
| −0.290 | 1.07×10¹⁶ | 0.0039 | 0.0006 | 0.0000 | 0.0015 | 0.0000 | 0.0000 |
| −0.270 | 2.33×10¹⁶ | 0.0085 | 0.0014 | 0.0000 | 0.0032 | 0.0000 | 0.0000 |
| −0.250 | 5.04×10¹⁶ | 0.0184 | 0.0030 | 0.0000 | 0.0069 | 0.0000 | 0.0000 |
| −0.230 | 1.09×10¹⁷ | 0.0399 | 0.0066 | 0.0000 | 0.0150 | 0.0000 | 0.0001 |
| −0.210 | 2.37×10¹⁷ | 0.0864 | 0.0142 | −0.0001 | 0.0325 | 0.0000 | 0.0001 |
| −0.190 | 5.13×10¹⁷ | 0.1872 | 0.0309 | −0.0002 | 0.0703 | 0.0000 | 0.0003 |
| −0.170 | 1.11×10¹⁸ | 0.4057 | 0.0669 | −0.0004 | 0.1524 | 0.0000 | 0.0007 |
| −0.150 | 2.41×10¹⁸ | 0.8785 | 0.1447 | −0.0009 | 0.3299 | −0.0001 | 0.0014 |
| −0.130 | 5.22×10¹⁸ | 1.9002 | 0.3126 | −0.0019 | 0.7131 | −0.0001 | 0.0031 |
| −0.110 | 1.13×10¹⁹ | 4.1006 | 0.6726 | −0.0042 | 1.5364 | −0.0002 | 0.0067 |
| −0.090 | 2.42×10¹⁹ | 8.8036 | 1.4344 | −0.0090 | 3.2877 | −0.0005 | 0.0144 |
| −0.070 | 5.17×10¹⁹ | 18.6960 | 3.0039 | −0.0191 | 6.9333 | −0.0010 | 0.0309 |

Between those rows, the 1.0×10¹⁷ holes per cm³ of a net doping of 10¹⁷ have this σ/τ, in the same unit:

```
    0.036468     0.006016    -0.000037
    0.006016     0.013703    -0.000002
   -0.000037    -0.000002     0.000059
```

Dividing by ne²/mₑ = 0.2818, also in that unit, gives 1/m in 1/mₑ:

```
    0.12942     0.02135    -0.00013
    0.02135     0.04863    -0.00001
   -0.00013    -0.00001     0.00021
```

Its principal masses are 7.4 along (0.97, 0.24, 0.00), 23 along [−1 2 0] and over 30 along [0 0 1]. The conductivity mass of grains side by side is their harmonic mean, 16.8 mₑ. The Fermi level lies 0.232 eV from the edge, inside the gap, where one parabolic band of free electrons would hold 3.14×10¹⁵ per cm³. The density-of-states mass is therefore (1.00×10¹⁷/3.14×10¹⁵)^(2/3) = 10.0 mₑ.

With four different tenths of the k-points left out of the fit, though never the two at the edges, the conductivity mass is 16.84, 16.88, 16.86 and 16.84. Its largest change, 0.053 mₑ, is taken as the error from the sampling.

For electrons at 300 K, BoltzTraP2 returned these densities and conductivities, with σ/τ in 10¹⁶ S/(m s):

| Fermi level into the band (eV) | Electrons per cm³ | xx | xy | xz | yy | yz | zz |
| --- | --- | --- | --- | --- | --- | --- | --- |
| −0.280 | 1.28×10¹⁶ | 0.0014 | 0.0002 | 0.0000 | 0.0032 | 0.0000 | 0.0003 |
| −0.260 | 2.77×10¹⁶ | 0.0031 | 0.0003 | 0.0001 | 0.0070 | 0.0000 | 0.0006 |
| −0.240 | 6.00×10¹⁶ | 0.0066 | 0.0008 | 0.0001 | 0.0152 | 0.0000 | 0.0013 |
| −0.220 | 1.30×10¹⁷ | 0.0144 | 0.0016 | 0.0003 | 0.0329 | 0.0001 | 0.0028 |
| −0.200 | 2.82×10¹⁷ | 0.0312 | 0.0035 | 0.0006 | 0.0713 | 0.0002 | 0.0060 |
| −0.180 | 6.11×10¹⁷ | 0.0676 | 0.0077 | 0.0014 | 0.1546 | 0.0004 | 0.0131 |
| −0.160 | 1.32×10¹⁸ | 0.1465 | 0.0166 | 0.0030 | 0.3350 | 0.0009 | 0.0283 |
| −0.140 | 2.87×10¹⁸ | 0.3171 | 0.0360 | 0.0065 | 0.7252 | 0.0019 | 0.0613 |
| −0.120 | 6.21×10¹⁸ | 0.6853 | 0.0782 | 0.0140 | 1.5678 | 0.0041 | 0.1325 |
| −0.100 | 1.34×10¹⁹ | 1.4763 | 0.1698 | 0.0301 | 3.3794 | 0.0089 | 0.2850 |
| −0.080 | 2.89×10¹⁹ | 3.1572 | 0.3696 | 0.0641 | 7.2376 | 0.0189 | 0.6081 |
| −0.060 | 6.18×10¹⁹ | 6.6526 | 0.8068 | 0.1341 | 15.2934 | 0.0392 | 1.2747 |

Between those rows, the 1.0×10¹⁷ electrons per cm³ of a net doping of 10¹⁷ have this σ/τ, in the same unit:

```
    0.011071     0.001254     0.000226
    0.001254     0.025312     0.000067
    0.000226     0.000067     0.002142
```

Dividing by ne²/mₑ = 0.2818, also in that unit, gives 1/m in 1/mₑ:

```
    0.03929     0.00445     0.00080
    0.00445     0.08982     0.00024
    0.00080     0.00024     0.00760
```

Its principal masses are 11 along [0 1 0], 26 along [1 0 0] and over 30 along [0 0 1]. The conductivity mass of grains side by side is their harmonic mean, 21.9 mₑ. The Fermi level lies 0.227 eV from the edge, inside the gap, where one parabolic band of free electrons would hold 3.89×10¹⁵ per cm³. The density-of-states mass is therefore (1.00×10¹⁷/3.89×10¹⁵)^(2/3) = 8.72 mₑ.

With four different tenths of the k-points left out of the fit, though never the two at the edges, the conductivity mass is 21.98, 22.03, 21.93 and 21.93. Its largest change, 0.090 mₑ, is taken as the error from the sampling. BoltzTraP2's four fits and sums, for both carriers, took 28 s on 4 CPUs (AMD EPYC).

Hotter carriers reach further from the edge, where a band is no longer a parabola and other valleys begin:

| Carriers | T (K) | Lightest | Middle | Heaviest | Conductivity mass | Density-of-states mass |
| --- | --- | --- | --- | --- | --- | --- |
| holes | 300 | 7.42 | 23.1 | over 30 | 16.8 | 10.0 |
| holes | 600 | 13.5 | over 30 | over 30 | over 30 | 8.47 |
| holes | 900 | 21.5 | over 30 | over 30 | over 30 | 7.91 |
| electrons | 300 | 11.1 | 25.7 | over 30 | 21.9 | 8.72 |
| electrons | 600 | 24.1 | over 30 | over 30 | over 30 | 9.17 |
| electrons | 900 | over 30 | over 30 | over 30 | over 30 | 8.88 |

### The undoped crystal

A band holds carriers as N = 2(m kT/2πħ²)^(3/2) levels at its edge would, with m the density-of-states mass above. Heat then excites nᵢ = √(N_c N_v) exp(−E_g/2kT) of each kind. The gap is 5.179 + 3.575 = 8.754 eV, with the correction from the dielectric-dependent hybrid of r²SCAN, and is kept at its value for atoms at rest. Hybrids differ in how much exact exchange they mix in, and so in the gap. In the calculation of this polymorph's optics, HSE06 widens it by 6.647 − 5.173 = 1.474 eV. That would multiply nᵢ at 300 K by exp((3.575 − 1.474) eV/2kT), which is about 4.4×10¹⁷, and shows how uncertain nᵢ is.

| T (K) | N_c (per cm³) | N_v (per cm³) | E_g/2kT | nᵢ (per cm³) | Fermi level above the valence top (eV) |
| --- | --- | --- | --- | --- | --- |
| 300 | 6.46×10²⁰ | 7.99×10²⁰ | 169.31 | 2.13×10⁻⁵³ | 4.380 |
| 600 | 1.97×10²¹ | 1.75×10²¹ | 84.65 | 3.20×10⁻¹⁶ | 4.374 |
| 900 | 3.45×10²¹ | 2.90×10²¹ | 56.44 | 9.79×10⁻⁴ | 4.370 |

### Limits

A mass's error bar is its largest change when a tenth of the k-points is left out of the fit. That covers the sampling alone, and not the functional or the model. No Boltzmann mobility is given for holes. The holes' conductivity mass is over 3 electron masses, so they would go only about an atomic spacing between collisions, and band transport doesn't describe them. No Boltzmann mobility is given for electrons. The electrons' conductivity mass is over 3 electron masses, so they would go only about an atomic spacing between collisions, and band transport doesn't describe them. Whether the crystal can be doped is a question for its defects.

## Thermoelectric transport in Ca3Sc2P4O16 (S9)

The bands are VASP's, in r²SCAN, with a Hubbard U where the polymorph has one.

The values are those of state S9, which stands for the polymorph. The bands, and any rates of scattering, are those of the calculation of the carriers.

### From the bands alone

The Seebeck coefficient S is the mean entropy that a carrier takes with it, over its charge. It depends on how the time between collisions changes with energy, and not on its size, so with few carriers, all of one kind, the bands nearly settle it. Rigid bands are filled to each doping. Two simple models show how much it hangs on the scattering: one time for all carriers, and a rate in proportion to the density of states, as sound waves give. σ/τ is the conductivity for each second of that one time. A mean S is tr(σS)/tr σ, in which each direction counts by its conductivity, so off-diagonal terms can put it outside the three entries shown. The second model's rate can turn the sign of S, which is that model's doing and no prediction. Where heat excites about as many carriers as the doping gives, electrons and holes cancel in S, which then hangs on the gap and on the ratio of their times.

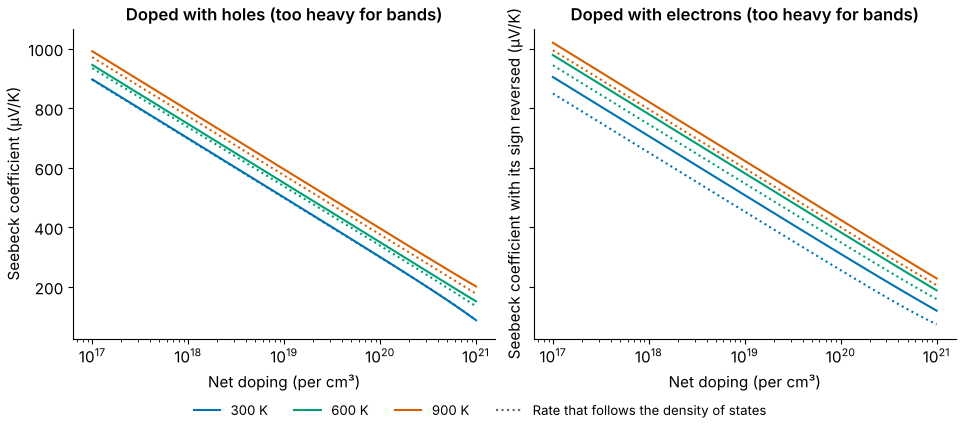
The Seebeck coefficient of Ca3Sc2P4O16 (S9) from its bands alone, for grains side by side. Solid lines give every carrier the same time between collisions, and dotted ones a rate of scattering in proportion to the density of states. Where the carriers are too heavy for bands, the values are only formal.

With holes, which are too heavy for band transport, so that these are formal values, BoltzTraP2's sums give the following, with S in μV/K:

| T (K) | Net doping per cm³ | Fermi level into the band (eV) | S xx | S yy | S zz | Mean S | Mean S in the second model | σ/τ (S/(m s)) |
| --- | --- | --- | --- | --- | --- | --- | --- | --- |
| 300 | 10¹⁷ | −0.232 | +909 | +878 | +1083 | +897 | +895 | 1.67×10¹⁴ |
| 300 | 3×10¹⁷ | −0.204 | +814 | +784 | +988 | +802 | +801 | 5.02×10¹⁴ |
| 300 | 10¹⁸ | −0.173 | +711 | +680 | +885 | +699 | +697 | 1.67×10¹⁵ |
| 300 | 3×10¹⁸ | −0.144 | +616 | +585 | +790 | +604 | +602 | 5.02×10¹⁵ |
| 300 | 10¹⁹ | −0.113 | +512 | +481 | +686 | +500 | +498 | 1.67×10¹⁶ |
| 300 | 3×10¹⁹ | −0.084 | +417 | +386 | +592 | +405 | +404 | 4.99×10¹⁶ |
| 300 | 10²⁰ | −0.052 | +312 | +282 | +490 | +300 | +299 | 1.63×10¹⁷ |
| 300 | 3×10²⁰ | −0.021 | +213 | +184 | +399 | +203 | +203 | 4.66×10¹⁷ |
| 300 | 10²¹ | +0.022 | +94 | +73 | +306 | +88 | +88 | 1.26×10¹⁸ |
| 600 | 10¹⁷ | −0.505 | +943 | +954 | +1157 | +945 | +934 | 9.29×10¹³ |
| 600 | 3×10¹⁷ | −0.448 | +848 | +860 | +1063 | +851 | +840 | 2.79×10¹⁴ |
| 600 | 10¹⁸ | −0.386 | +745 | +756 | +959 | +747 | +736 | 9.29×10¹⁴ |
| 600 | 3×10¹⁸ | −0.329 | +650 | +661 | +864 | +652 | +641 | 2.78×10¹⁵ |
| 600 | 10¹⁹ | −0.267 | +546 | +558 | +760 | +549 | +537 | 9.27×10¹⁵ |
| 600 | 3×10¹⁹ | −0.210 | +451 | +463 | +666 | +454 | +443 | 2.77×10¹⁶ |
| 600 | 10²⁰ | −0.147 | +347 | +360 | +561 | +350 | +338 | 9.09×10¹⁶ |
| 600 | 3×10²⁰ | −0.087 | +251 | +267 | +464 | +255 | +242 | 2.61×10¹⁷ |
| 600 | 10²¹ | −0.015 | +144 | +172 | +353 | +151 | +135 | 7.46×10¹⁷ |
| 900 | 10¹⁷ | −0.797 | +982 | +1011 | +1160 | +991 | +971 | 6.10×10¹³ |
| 900 | 3×10¹⁷ | −0.712 | +887 | +916 | +1065 | +897 | +877 | 1.83×10¹⁴ |
| 900 | 10¹⁸ | −0.618 | +783 | +812 | +961 | +793 | +773 | 6.10×10¹⁴ |
| 900 | 3×10¹⁸ | −0.533 | +689 | +718 | +866 | +698 | +678 | 1.83×10¹⁵ |
| 900 | 10¹⁹ | −0.440 | +585 | +614 | +763 | +595 | +574 | 6.09×10¹⁵ |
| 900 | 3×10¹⁹ | −0.354 | +490 | +520 | +668 | +500 | +480 | 1.82×10¹⁶ |
| 900 | 10²⁰ | −0.260 | +386 | +416 | +564 | +396 | +376 | 6.01×10¹⁶ |
| 900 | 3×10²⁰ | −0.173 | +292 | +323 | +468 | +302 | +281 | 1.75×10¹⁷ |
| 900 | 10²¹ | −0.071 | +189 | +225 | +359 | +201 | +177 | 5.27×10¹⁷ |

With four different tenths of the k-points left out of the fit, the mean S at 300 K and 10¹⁹ holes per cm³ is +499.9, +499.6, +499.9 and +499.8.

With electrons, which are too heavy for band transport, so that these are formal values, BoltzTraP2's sums give the following, with S in μV/K:

| T (K) | Net doping per cm³ | Fermi level into the band (eV) | S xx | S yy | S zz | Mean S | Mean S in the second model | σ/τ (S/(m s)) |
| --- | --- | --- | --- | --- | --- | --- | --- | --- |
| 300 | 10¹⁷ | −0.227 | −911 | −903 | −885 | −905 | −849 | 1.28×10¹⁴ |
| 300 | 3×10¹⁷ | −0.198 | −816 | −808 | −790 | −810 | −755 | 3.85×10¹⁴ |
| 300 | 10¹⁸ | −0.167 | −713 | −704 | −686 | −706 | −651 | 1.28×10¹⁵ |
| 300 | 3×10¹⁸ | −0.139 | −618 | −610 | −592 | −612 | −556 | 3.85×10¹⁵ |
| 300 | 10¹⁹ | −0.108 | −514 | −506 | −488 | −508 | −453 | 1.28×10¹⁶ |
| 300 | 3×10¹⁹ | −0.079 | −420 | −411 | −394 | −414 | −358 | 3.81×10¹⁶ |
| 300 | 10²⁰ | −0.047 | −319 | −308 | −292 | −311 | −256 | 1.23×10¹⁷ |
| 300 | 3×10²⁰ | −0.017 | −230 | −214 | −202 | −218 | −165 | 3.43×10¹⁷ |
| 300 | 10²¹ | +0.022 | −144 | −110 | −108 | −120 | −74 | 9.07×10¹⁷ |
| 600 | 10¹⁷ | −0.511 | −1006 | −964 | −962 | −978 | −944 | 6.26×10¹³ |
| 600 | 3×10¹⁷ | −0.455 | −911 | −869 | −867 | −884 | −849 | 1.88×10¹⁴ |
| 600 | 10¹⁸ | −0.392 | −807 | −766 | −764 | −780 | −746 | 6.26×10¹⁴ |
| 600 | 3×10¹⁸ | −0.335 | −713 | −671 | −669 | −685 | −651 | 1.88×10¹⁵ |
| 600 | 10¹⁹ | −0.273 | −609 | −567 | −565 | −582 | −547 | 6.25×10¹⁵ |
| 600 | 3×10¹⁹ | −0.216 | −515 | −472 | −471 | −487 | −453 | 1.87×10¹⁶ |
| 600 | 10²⁰ | −0.153 | −411 | −369 | −367 | −383 | −350 | 6.15×10¹⁶ |
| 600 | 3×10²⁰ | −0.095 | −318 | −274 | −273 | −289 | −257 | 1.78×10¹⁷ |
| 600 | 10²¹ | −0.026 | −219 | −171 | −171 | −188 | −159 | 5.30×10¹⁷ |
| 900 | 10¹⁷ | −0.810 | −1043 | −1006 | −1000 | −1020 | −995 | 4.25×10¹³ |
| 900 | 3×10¹⁷ | −0.725 | −948 | −911 | −906 | −925 | −900 | 1.28×10¹⁴ |
| 900 | 10¹⁸ | −0.632 | −844 | −808 | −802 | −821 | −797 | 4.25×10¹⁴ |
| 900 | 3×10¹⁸ | −0.547 | −750 | −713 | −707 | −727 | −702 | 1.28×10¹⁵ |
| 900 | 10¹⁹ | −0.453 | −646 | −609 | −603 | −623 | −598 | 4.25×10¹⁵ |
| 900 | 3×10¹⁹ | −0.368 | −551 | −514 | −509 | −528 | −504 | 1.27×10¹⁶ |
| 900 | 10²⁰ | −0.274 | −448 | −411 | −405 | −425 | −400 | 4.21×10¹⁶ |
| 900 | 3×10²⁰ | −0.187 | −353 | −316 | −310 | −331 | −306 | 1.24×10¹⁷ |
| 900 | 10²¹ | −0.088 | −250 | −214 | −207 | −228 | −206 | 3.85×10¹⁷ |

With four different tenths of the k-points left out of the fit, the mean S at 300 K and 10¹⁹ electrons per cm³ is −508.1, −508.1, −508.0 and −508.0.

### Limits

The error bar on a Seebeck coefficient from the bands alone is its largest change when a tenth of the k-points is left out of the fit. That covers the sampling alone, and not the functional or the model. No power factor is given for holes. The holes' conductivity mass is over 3 electron masses, so they would go only about an atomic spacing between collisions, and band transport doesn't describe them. No power factor is given for electrons. The electrons' conductivity mass is over 3 electron masses, so they would go only about an atomic spacing between collisions, and band transport doesn't describe them. The holes are so heavy that they may hop, and the Seebeck coefficient of a band then doesn't apply. The electrons are so heavy that they may hop, and the Seebeck coefficient of a band then doesn't apply. The bands are taken as rigid, and as they are at 0 K. Whether the crystal can be doped so far, or survives these temperatures, isn't decided here.
